# Simulated properties of Si3Ge3C10Se2S2N20F20, polymorph S7

The nominal charges in Si3Ge3C10Se2S2N20F20 are Si +4, Ge +4, C +4, Se +4, S +4, N -3 and F -1. A structure search gave the polymorphs and their orderings their names. “The learned potential” is the interatomic potential of that search. Our DFT code, like VASP, is a plane-wave DFT code. These logs supplement a report on the compound, whose other calculations supply the inputs that aren't derived here.

S7, an ordered state, as relaxed in r²SCAN+rVV10 with no U, in fractional coordinates:
P1; a 6.455, b 8.192, c 19.940, α 92.4, β 92.6, γ 102.8
Si 0.196 0.518 0.099
Si 0.523 0.619 0.578
Si 0.702 0.216 0.965
Ge 0.764 0.767 0.213
Ge 0.319 0.415 0.790
Ge 0.119 0.487 0.385
C 0.179 0.206 0.668
C 0.122 0.275 0.728
C 0.572 0.185 0.658
C 0.901 0.263 0.730
C 0.126 0.797 0.306
C 0.940 0.692 0.283
C 0.789 0.197 0.669
C 0.186 0.961 0.280
C 0.384 0.190 0.657
C 0.830 0.309 0.844
Se 0.826 0.477 0.310
Se 0.325 0.753 0.373
S 0.058 0.039 0.222
S 0.959 0.141 0.613
N 0.157 0.804 0.542
N 0.846 0.318 0.905
N 0.457 0.893 0.764
N 0.106 0.897 0.882
N 0.427 0.249 0.500
N 0.712 0.740 0.964
N 0.985 0.783 0.532
N 0.642 0.663 0.919
N 0.838 0.108 0.384
N 0.201 0.889 0.059
N 0.467 0.136 0.478
N 0.226 0.012 0.037
N 0.001 0.671 0.710
N 0.077 0.006 0.856
N 0.852 0.987 0.404
N 0.589 0.191 0.151
N 0.604 0.922 0.796
N 0.730 0.294 0.150
N 0.961 0.794 0.711
N 0.801 0.311 0.784
F 0.010 0.504 0.044
F 0.046 0.443 0.466
F 0.574 0.332 0.001
F 0.592 0.801 0.611
F 0.258 0.332 0.370
F 0.209 0.339 0.120
F 0.417 0.317 0.855
F 0.304 0.531 0.604
F 0.801 0.774 0.128
F 0.563 0.581 0.207
F 0.528 0.535 0.751
F 0.502 0.629 0.500
F 0.409 0.605 0.069
F 0.597 0.895 0.238
F 0.541 0.054 0.934
F 0.209 0.561 0.831
F 0.150 0.621 0.162
F 0.362 0.056 0.310
F 0.852 0.158 0.018
F 0.696 0.519 0.596
Si has 4 N/F at 1.56–1.69 Å; Ge has 2 or 3 F at 1.71–1.77 Å; C has 0 to 2 N/F at 1.21–1.37 Å; C–C contacts of 1.22–1.44 Å; C–S contacts of 1.63–1.73 Å; C–Se contacts of 1.86–1.91 Å; N–N contacts of 1.10 Å; Se–C contacts of 1.86–1.91 Å.
By those neighbours, no two Si share an anion; no two Ge share an anion; the C polyhedra share corners with one another and form isolated groups; no two Se share an anion; no two S share an anion. All the bonds between cations and anions together form isolated groups.

A calculation below may use another cell or other axes, or relax the structure again.

## Charges and bonding of Si3Ge3C10Se2S2N20F20 in polymorph S7

It is one ordered structure, in space group P1.

Bader's analysis divides space at the surfaces across which the electron density has no gradient, so that each nucleus has a basin. The basins were found in the density of all electrons, rebuilt from the projector-augmented waves, with the weights of Yu and Trinkle in critic2. The smooth valence density was then added up in them, since a grid can't resolve the cusps at the nuclei.

The cell has 60 atoms, and these vectors in Å, which fix the axes x, y and z and all fractional coordinates: a₁ = (6.4547, -0.0037, 0.0052); a₂ = (-1.8118, 7.9889, 0.0054); a₃ = (-0.9294, -1.0829, 19.8893). The density is that of r²SCAN+rVV10 in VASP at 600 eV, on a 3×2×1 mesh of k-points, and is tabulated on a grid of 96×120×288 points.

```
       N       E                     dE             d eps       ncg     rms          rms(c)
DAV:   1    -0.512753611318E+03   -0.51275E+03   -0.96028E+00  2832   0.211E+01    0.434E+00
DAV:   2    -0.512704384581E+03    0.49227E-01   -0.78053E-01  2976   0.517E+00    0.349E+00
DAV:   3    -0.512695194962E+03    0.91896E-02   -0.19854E-01  3024   0.267E+00    0.126E+00
DAV:   4    -0.512694029371E+03    0.11656E-02   -0.39803E-02  3016   0.153E+00    0.361E-01
DAV:   5    -0.512693760176E+03    0.26919E-03   -0.58538E-03  3088   0.446E-01    0.130E-01
DAV:   6    -0.512693550457E+03    0.20972E-03   -0.91525E-04  3192   0.232E-01    0.837E-02
DAV:   7    -0.512693451972E+03    0.98485E-04   -0.33504E-04  3072   0.105E-01    0.540E-02
DAV:   8    -0.512693371554E+03    0.80418E-04   -0.17717E-04  2760   0.112E-01    0.302E-02
DAV:   9    -0.512693361408E+03    0.10147E-04   -0.11624E-04  2592   0.476E-02
   1 F= -.51269336E+03 E0= -.51269336E+03  d E =-.124036E-24
```

This is critic2's table, with the atoms in order of atomic number. Volumes are in bohr³, each of 0.14818 Å³. The last column has the valence electrons in each basin, and the columns cp, ncp and mult, which label the sites, aren't used. Nor are Pop and Lap, the sums of the whole density and its Laplacian, which the cusps spoil.

```
* Integrated atomic properties
# Integrable properties 1 to 4
# Id   cp   ncp   Name  Z   mult     Volume            Pop             Lap          electrons
  1    1    1      C    6   --   6.59265357E+01  6.06935847E+00 -1.68781742E-02  4.07638075E+00
  2    2    2      C    6   --   8.11299395E+01  6.25262757E+00 -6.98785111E-02  4.25870843E+00
  3    3    3      C    6   --   8.32438520E+01  5.62367783E+00 -6.25901850E-03  3.62992825E+00
  4    4    4      C    6   --   5.39716848E+01  5.44054434E+00  2.10409180E-02  3.45042207E+00
  5    5    5      C    6   --   6.85752405E+01  6.07008222E+00  1.26012340E-02  4.06599657E+00
  6    6    6      C    6   --   8.19917120E+01  6.40673870E+00  1.57322314E-02  4.40944622E+00
  7    7    7      C    6   --   6.94103049E+01  5.97834884E+00 -2.38404843E-03  3.98051158E+00
  8    8    8      C    6   --   5.95529125E+01  5.67524174E+00  2.83040198E-02  3.68205680E+00
  9    9    9      C    6   --   8.68637055E+01  5.59081090E+00 -6.88830099E-03  3.57128490E+00
  10   10   10     C    6   --   4.07649655E+01  4.09815353E+00  2.29354939E-02  2.09169412E+00
  11   11   11     N    7   --   1.21504134E+02  7.01063708E+00 -9.65298912E-02  5.00768590E+00
  12   12   12     N    7   --   1.46899104E+02  8.70784629E+00  6.08654314E-02  6.70555263E+00
  13   13   13     N    7   --   1.24304776E+02  7.02662523E+00  1.33865643E-02  4.97618184E+00
  14   14   14     N    7   --   1.36853337E+02  6.96158710E+00 -3.30993944E-02  4.95948342E+00
  15   15   15     N    7   --   1.25923327E+02  7.14465912E+00 -7.23971089E-02  5.04145272E+00
  16   16   16     N    7   --   1.36913509E+02  6.95081044E+00 -7.12109310E-02  4.97145632E+00
  17   17   17     N    7   --   1.22885217E+02  6.99864166E+00  1.17573465E-01  4.99781846E+00
  18   18   18     N    7   --   1.39324109E+02  6.98874035E+00  9.21244594E-02  5.02009937E+00
  19   19   19     N    7   --   1.22424345E+02  7.00608219E+00  4.10137804E-02  5.02612690E+00
  20   20   20     N    7   --   1.34444528E+02  7.02937139E+00 -1.76206817E-01  5.02960824E+00
  21   21   21     N    7   --   1.43129646E+02  6.95813799E+00 -4.98964914E-02  4.96533545E+00
  22   22   22     N    7   --   1.25426679E+02  6.93865491E+00  1.92838999E-03  4.96213367E+00
  23   23   23     N    7   --   1.22993857E+02  6.95775614E+00 -1.50428861E-02  4.98377341E+00
  24   24   24     N    7   --   1.24582889E+02  7.01216537E+00  4.82567672E-02  5.04068406E+00
  25   25   25     N    7   --   1.40303132E+02  6.96821384E+00  2.78240302E-02  4.98431478E+00
  26   26   26     N    7   --   1.34381925E+02  6.96122725E+00 -1.12573662E-02  4.98042299E+00
  27   27   27     N    7   --   1.19602447E+02  7.01672238E+00  1.48273164E-02  5.02727715E+00
  28   28   28     N    7   --   1.17800536E+02  7.04045452E+00  5.80616319E-02  5.02049383E+00
  29   29   29     N    7   --   1.24407245E+02  7.03522932E+00  6.44600583E-02  5.01699424E+00
  30   30   30     N    7   --   1.05723295E+02  8.47099618E+00  1.20866075E-01  6.48418785E+00
  31   31   31     F    9   --   1.31638337E+02  9.80130208E+00 -2.30034460E-01  7.82860661E+00
  32   32   32     F    9   --   1.38030481E+02  9.73481815E+00  1.68881513E-01  7.70118829E+00
  33   33   33     F    9   --   1.28746273E+02  9.82476619E+00  9.11691350E-02  7.82761862E+00
  34   34   34     F    9   --   1.24491331E+02  1.00071014E+01  9.60145532E-02  7.83137220E+00
  35   35   35     F    9   --   1.32678832E+02  9.67130403E+00 -3.20914356E-02  7.70636042E+00
  36   36   36     F    9   --   1.25804626E+02  9.79782928E+00  1.95228394E-01  7.83140884E+00
  37   37   37     F    9   --   1.18876967E+02  9.85053769E+00 -1.90738801E-01  7.71112139E+00
  38   38   38     F    9   --   1.19985560E+02  9.87386212E+00  1.69082729E-01  7.83040356E+00
  39   39   39     F    9   --   1.27974556E+02  9.86262886E+00 -5.46092033E-02  7.68685858E+00
  40   40   40     F    9   --   1.21011652E+02  9.72182588E+00  5.36890072E-02  7.73793358E+00
  41   41   41     F    9   --   1.21495653E+02  9.67961877E+00 -1.30350932E-01  7.70788311E+00
  42   42   42     F    9   --   1.26341588E+02  9.84313273E+00 -8.68655758E-02  7.83974491E+00
  43   43   43     F    9   --   1.30082435E+02  9.79918520E+00  5.44430709E-02  7.82346158E+00
  44   44   44     F    9   --   1.21826273E+02  9.65152716E+00  1.99319576E-01  7.72122156E+00
  45   45   45     F    9   --   1.20575947E+02  9.85682088E+00  3.81911406E-02  7.83414319E+00
  46   46   46     F    9   --   1.30402951E+02  9.69316949E+00  1.47635497E-02  7.70038550E+00
  47   47   47     F    9   --   1.17426848E+02  9.78210745E+00 -5.59898328E-02  7.83953492E+00
  48   48   48     F    9   --   1.08054437E+02  9.64755426E+00 -9.46762821E-02  7.64132823E+00
  49   49   49     F    9   --   1.31979526E+02  9.88596120E+00 -1.12463945E-02  7.83143712E+00
  50   50   50     F    9   --   1.21018431E+02  9.78608299E+00  2.66686991E-01  7.83130873E+00
  51   51   51     Si   14  --   1.90613931E+01  1.05220726E+01 -2.71092963E-01  7.02337201E-01
  52   52   52     Si   14  --   1.90055979E+01  1.04099591E+01 -2.59614055E-01  7.02940952E-01
  53   53   53     Si   14  --   1.97367196E+01  1.07531540E+01  1.36668269E-01  7.38896898E-01
  54   54   54     S    16  --   2.05958960E+02  1.54463064E+01  1.07044949E-01  5.73428746E+00
  55   55   55     S    16  --   1.92451227E+02  1.55712390E+01 -1.33930306E-02  5.62996124E+00
  56   56   56     Ge   32  --   5.72666614E+01  2.89876027E+01 -1.77092661E-01  1.16695210E+01
  57   57   57     Ge   32  --   6.06606609E+01  2.84009409E+01 -2.60109552E-02  1.16205950E+01
  58   58   58     Ge   32  --   8.44040973E+01  2.88120504E+01 -1.16888077E-01  1.22169713E+01
  59   59   59     Se   34  --   2.52494630E+02  3.39403367E+01  2.30729031E-02  5.86089718E+00
  60   60   60     Se   34  --   2.23137287E+02  3.25005150E+01  1.55482589E-02  5.96358614E+00
  61    --   --    ??   --  --   2.37020114E+01  1.04459419E+00 -6.39664414E-02  1.04537849E+00
  62    --   --    ??   --  --   2.16406629E+00  1.58885774E-01 -8.70844922E-03  1.58970167E-01
  63    --   --    ??   --  --   1.19723066E+00  7.48212107E-02  5.96925832E-02  7.48282001E-02
------------------------------------------------------------------------------------------------
  Sum                            6.92094214E+03  6.12783757E+02 -2.92751934E-12  3.58000005E+02
```

critic2 took 11.5 s, reading the grids included, with 16 threads (Intel(R) Xeon(R) Processor @ 2.80GHz).

The basins hold 358.000 of the cell's 358 valence electrons, and fill 1025.58 of its 1025.58 Å³. An atom's charge is the valence count that the calculation gives it, less the electrons N in its basin. Its radius is that of a sphere of the basin's volume.

| Site | Atoms | Fractional position | Valence | N | Charge (e) | Volume (Å³) | Radius (Å) |
| --- | --- | --- | --- | --- | --- | --- | --- |
| Si1 | 1 | 0.196 0.518 0.099 | 4 | 0.702 | +3.298 | 2.82 | 0.88 |
| Si2 | 1 | 0.523 0.619 0.578 | 4 | 0.703 | +3.297 | 2.82 | 0.88 |
| Si3 | 1 | 0.702 0.216 0.965 | 4 | 0.739 | +3.261 | 2.92 | 0.89 |
| Ge1 | 1 | 0.764 0.767 0.213 | 14 | 11.669 | +2.331 | 8.49 | 1.27 |
| Ge2 | 1 | 0.319 0.415 0.790 | 14 | 11.621 | +2.379 | 8.99 | 1.29 |
| Ge3 | 1 | 0.119 0.487 0.385 | 14 | 12.217 | +1.783 | 12.51 | 1.44 |
| C1 | 1 | 0.179 0.206 0.668 | 4 | 4.076 | -0.076 | 9.77 | 1.33 |
| C2 | 1 | 0.122 0.275 0.728 | 4 | 4.259 | -0.259 | 12.02 | 1.42 |
| C3 | 1 | 0.572 0.185 0.658 | 4 | 3.630 | +0.370 | 12.34 | 1.43 |
| C4 | 1 | 0.901 0.263 0.730 | 4 | 3.450 | +0.550 | 8.00 | 1.24 |
| C5 | 1 | 0.126 0.797 0.306 | 4 | 4.066 | -0.066 | 10.16 | 1.34 |
| C6 | 1 | 0.940 0.692 0.283 | 4 | 4.409 | -0.409 | 12.15 | 1.43 |
| C7 | 1 | 0.789 0.197 0.669 | 4 | 3.981 | +0.019 | 10.29 | 1.35 |
| C8 | 1 | 0.186 0.961 0.280 | 4 | 3.682 | +0.318 | 8.82 | 1.28 |
| C9 | 1 | 0.384 0.190 0.657 | 4 | 3.571 | +0.429 | 12.87 | 1.45 |
| C10 | 1 | 0.830 0.309 0.844 | 4 | 2.092 | +1.908 | 6.04 | 1.13 |
| Se1 | 1 | 0.826 0.477 0.310 | 6 | 5.861 | +0.139 | 37.42 | 2.07 |
| Se2 | 1 | 0.325 0.753 0.373 | 6 | 5.964 | +0.036 | 33.07 | 1.99 |
| S1 | 1 | 0.058 0.039 0.222 | 6 | 5.734 | +0.266 | 30.52 | 1.94 |
| S2 | 1 | 0.959 0.141 0.613 | 6 | 5.630 | +0.370 | 28.52 | 1.90 |
| N1 | 1 | 0.157 0.804 0.542 | 5 | 5.008 | -0.008 | 18.01 | 1.63 |
| N2 | 1 | 0.846 0.318 0.905 | 5 | 6.706 | -1.706 | 21.77 | 1.73 |
| N3 | 1 | 0.457 0.893 0.764 | 5 | 4.976 | +0.024 | 18.42 | 1.64 |
| N4 | 1 | 0.106 0.897 0.882 | 5 | 4.960 | +0.040 | 20.28 | 1.69 |
| N5 | 1 | 0.427 0.249 0.500 | 5 | 5.042 | -0.042 | 18.66 | 1.65 |
| N6 | 1 | 0.712 0.740 0.964 | 5 | 4.971 | +0.029 | 20.29 | 1.69 |
| N7 | 1 | 0.985 0.783 0.532 | 5 | 4.998 | +0.002 | 18.21 | 1.63 |
| N8 | 1 | 0.642 0.663 0.919 | 5 | 5.020 | -0.020 | 20.65 | 1.70 |
| N9 | 1 | 0.838 0.108 0.384 | 5 | 5.026 | -0.026 | 18.14 | 1.63 |
| N10 | 1 | 0.201 0.889 0.059 | 5 | 5.030 | -0.030 | 19.92 | 1.68 |
| N11 | 1 | 0.467 0.136 0.478 | 5 | 4.965 | +0.035 | 21.21 | 1.72 |
| N12 | 1 | 0.226 0.012 0.037 | 5 | 4.962 | +0.038 | 18.59 | 1.64 |
| N13 | 1 | 0.001 0.671 0.710 | 5 | 4.984 | +0.016 | 18.23 | 1.63 |
| N14 | 1 | 0.077 0.006 0.856 | 5 | 5.041 | -0.041 | 18.46 | 1.64 |
| N15 | 1 | 0.852 0.987 0.404 | 5 | 4.984 | +0.016 | 20.79 | 1.71 |
| N16 | 1 | 0.589 0.191 0.151 | 5 | 4.980 | +0.020 | 19.91 | 1.68 |
| N17 | 1 | 0.604 0.922 0.796 | 5 | 5.027 | -0.027 | 17.72 | 1.62 |
| N18 | 1 | 0.730 0.294 0.150 | 5 | 5.021 | -0.021 | 17.46 | 1.61 |
| N19 | 1 | 0.961 0.794 0.712 | 5 | 5.017 | -0.017 | 18.44 | 1.64 |
| N20 | 1 | 0.801 0.311 0.784 | 5 | 6.484 | -1.484 | 15.67 | 1.55 |
| F1 | 1 | 0.010 0.504 0.044 | 7 | 7.829 | -0.829 | 19.51 | 1.67 |
| F2 | 1 | 0.046 0.443 0.466 | 7 | 7.701 | -0.701 | 20.45 | 1.70 |
| F3 | 1 | 0.574 0.332 0.001 | 7 | 7.828 | -0.828 | 19.08 | 1.66 |
| F4 | 1 | 0.592 0.801 0.611 | 7 | 7.831 | -0.831 | 18.45 | 1.64 |
| F5 | 1 | 0.258 0.332 0.370 | 7 | 7.706 | -0.706 | 19.66 | 1.67 |
| F6 | 1 | 0.209 0.339 0.120 | 7 | 7.831 | -0.831 | 18.64 | 1.64 |
| F7 | 1 | 0.417 0.317 0.855 | 7 | 7.711 | -0.711 | 17.62 | 1.61 |
| F8 | 1 | 0.304 0.531 0.604 | 7 | 7.830 | -0.830 | 17.78 | 1.62 |
| F9 | 1 | 0.801 0.774 0.128 | 7 | 7.687 | -0.687 | 18.96 | 1.65 |
| F10 | 1 | 0.563 0.581 0.207 | 7 | 7.738 | -0.738 | 17.93 | 1.62 |
| F11 | 1 | 0.528 0.534 0.751 | 7 | 7.708 | -0.708 | 18.00 | 1.63 |
| F12 | 1 | 0.502 0.629 0.500 | 7 | 7.840 | -0.840 | 18.72 | 1.65 |
| F13 | 1 | 0.409 0.605 0.069 | 7 | 7.824 | -0.824 | 19.28 | 1.66 |
| F14 | 1 | 0.597 0.895 0.238 | 7 | 7.721 | -0.721 | 18.05 | 1.63 |
| F15 | 1 | 0.541 0.054 0.934 | 7 | 7.834 | -0.834 | 17.87 | 1.62 |
| F16 | 1 | 0.209 0.560 0.831 | 7 | 7.700 | -0.700 | 19.32 | 1.66 |
| F17 | 1 | 0.150 0.621 0.162 | 7 | 7.840 | -0.840 | 17.40 | 1.61 |
| F18 | 1 | 0.362 0.056 0.310 | 7 | 7.641 | -0.641 | 16.01 | 1.56 |
| F19 | 1 | 0.852 0.158 0.018 | 7 | 7.831 | -0.831 | 19.56 | 1.67 |
| F20 | 1 | 0.696 0.519 0.596 | 7 | 7.831 | -0.831 | 17.93 | 1.62 |

The density also has 3 maxima away from the nuclei, whose 1.28 electrons a cell belong to no atom here. The largest holds 1.05.

For an error bar the charges were found again in r²SCAN with lighter settings: 500 eV, a 2×2×1 mesh, a grid of 80×100×240 points and no rVV10.

```
* Integrated atomic properties
# Integrable properties 1 to 4
# Id   cp   ncp   Name  Z   mult     Volume            Pop             Lap          electrons
  1    1    1      C    6   --   6.64786668E+01  6.08489844E+00 -2.77720423E-02  4.11243708E+00
  2    2    2      C    6   --   8.07390924E+01  6.20130138E+00 -2.23950787E-01  4.22774899E+00
  3    3    3      C    6   --   8.34187533E+01  5.66367232E+00 -3.79817761E-01  3.66749607E+00
  4    4    4      C    6   --   5.37807050E+01  5.46884804E+00  3.72333801E-01  3.43892895E+00
  5    5    5      C    6   --   7.04446771E+01  6.18030540E+00  1.26879786E-02  4.19842401E+00
  6    6    6      C    6   --   8.20906217E+01  6.46536421E+00  5.65055614E-03  4.41371575E+00
  7    7    7      C    6   --   6.98721774E+01  5.98080279E+00  9.53316962E-02  3.98932610E+00
  8    8    8      C    6   --   5.96384946E+01  5.72815865E+00 -3.51862370E-02  3.69608942E+00
  9    9    9      C    6   --   8.70245487E+01  5.60357497E+00  1.15490133E-01  3.60814720E+00
  10   10   10     C    6   --   4.07418842E+01  4.05968162E+00 -2.59689270E-01  2.07937861E+00
  11   11   11     N    7   --   1.21583420E+02  6.97765185E+00  2.30003466E-01  5.00589528E+00
  12   12   12     N    7   --   1.46415970E+02  8.73633144E+00  2.50472290E-01  6.71202604E+00
  13   13   13     N    7   --   1.24745896E+02  6.95388379E+00  5.63304923E-03  5.01042299E+00
  14   14   14     N    7   --   1.37373042E+02  6.97153817E+00  1.21850304E-01  5.00549146E+00
  15   15   15     N    7   --   1.24605261E+02  7.12470998E+00  2.15280261E-01  4.97301341E+00
  16   16   16     N    7   --   1.36097735E+02  6.95168351E+00 -7.83408176E-02  4.93206641E+00
  17   17   17     N    7   --   1.23116960E+02  6.96672652E+00  6.28506958E-02  4.99954703E+00
  18   18   18     N    7   --   1.39574205E+02  7.00609710E+00 -3.95531314E-02  5.05897871E+00
  19   19   19     N    7   --   1.22119603E+02  7.04906210E+00  8.27634122E-02  5.00555474E+00
  20   20   20     N    7   --   1.34291822E+02  7.16257523E+00 -6.42104821E-02  5.03178998E+00
  21   21   21     N    7   --   1.44444370E+02  6.98629779E+00  7.55755111E-02  5.03302798E+00
  22   22   22     N    7   --   1.25294388E+02  7.05704395E+00  1.08174449E-01  4.96016283E+00
  23   23   23     N    7   --   1.22978436E+02  7.01180996E+00  1.43550427E-01  4.99584239E+00
  24   24   24     N    7   --   1.23898020E+02  6.94212613E+00 -1.03016645E-01  4.99437572E+00
  25   25   25     N    7   --   1.40625246E+02  7.02088424E+00  7.84070994E-02  5.00345352E+00
  26   26   26     N    7   --   1.34292460E+02  7.01368567E+00  1.83446089E-01  4.98706091E+00
  27   27   27     N    7   --   1.19005041E+02  7.02471282E+00 -5.47230588E-02  4.99234232E+00
  28   28   28     N    7   --   1.17768227E+02  6.99398708E+00 -3.48264584E-02  5.01350680E+00
  29   29   29     N    7   --   1.24238053E+02  6.98123889E+00 -3.05392075E-01  5.00436366E+00
  30   30   30     N    7   --   1.06271291E+02  8.66296290E+00  3.01645097E-01  6.49541274E+00
  31   31   31     F    9   --   1.32725045E+02  9.71175302E+00 -1.23970843E-01  7.82719807E+00
  32   32   32     F    9   --   1.37221274E+02  9.61028226E+00  8.17932736E-02  7.70023605E+00
  33   33   33     F    9   --   1.28725597E+02  9.90537116E+00 -1.25622722E-01  7.82650640E+00
  34   34   34     F    9   --   1.24394737E+02  9.78221408E+00  6.55486868E-01  7.82894386E+00
  35   35   35     F    9   --   1.32413069E+02  9.62466340E+00  1.23859175E-01  7.70504678E+00
  36   36   36     F    9   --   1.25630435E+02  9.87446912E+00  5.81665356E-01  7.83025544E+00
  37   37   37     F    9   --   1.18606682E+02  9.63092944E+00 -2.15772716E-02  7.70912619E+00
  38   38   38     F    9   --   1.19721921E+02  9.94731956E+00 -2.52194850E-01  7.82794920E+00
  39   39   39     F    9   --   1.28144898E+02  9.65051478E+00  3.05968777E-01  7.68554679E+00
  40   40   40     F    9   --   1.20960246E+02  9.87725365E+00 -2.21119310E-01  7.73653280E+00
  41   41   41     F    9   --   1.21500088E+02  9.61635461E+00 -3.78081273E-02  7.70755696E+00
  42   42   42     F    9   --   1.26362476E+02  1.01046902E+01  1.07236000E-01  7.83714883E+00
  43   43   43     F    9   --   1.29933127E+02  9.68607108E+00 -6.63307589E-02  7.82164267E+00
  44   44   44     F    9   --   1.21885079E+02  9.64517639E+00 -4.08976922E-01  7.72043216E+00
  45   45   45     F    9   --   1.20534734E+02  9.78095617E+00 -1.91111969E-02  7.83225479E+00
  46   46   46     F    9   --   1.28919589E+02  9.61601331E+00 -2.22386446E-02  7.69920989E+00
  47   47   47     F    9   --   1.17408272E+02  1.03710719E+01 -8.15608309E-02  7.83802854E+00
  48   48   48     F    9   --   1.07876082E+02  9.56111620E+00 -8.39251367E-02  7.63882943E+00
  49   49   49     F    9   --   1.31733216E+02  9.77822251E+00  1.14875472E-01  7.82993839E+00
  50   50   50     F    9   --   1.20399053E+02  9.99846557E+00  3.00669730E-01  7.82881554E+00
  51   51   51     Si   14  --   1.92836662E+01  1.05473009E+01 -8.38581970E-01  7.10163987E-01
  52   52   52     Si   14  --   1.92195532E+01  1.11566847E+01 -1.39203013E+00  7.10626661E-01
  53   53   53     Si   14  --   1.99415533E+01  1.02393041E+01 -1.15712383E-02  7.47832958E-01
  54   54   54     S    16  --   2.06524286E+02  1.56880176E+01  1.63555644E-01  5.73986120E+00
  55   55   55     S    16  --   1.91682094E+02  1.66668420E+01 -7.82803224E-02  5.60903245E+00
  56   56   56     Ge   32  --   5.74163548E+01  3.07023564E+01  5.19838647E-01  1.16759240E+01
  57   57   57     Ge   32  --   6.08557615E+01  2.80193621E+01 -8.54499079E-03  1.16289225E+01
  58   58   58     Ge   32  --   8.44574234E+01  2.86364771E+01 -8.05311582E-02  1.22212306E+01
  59   59   59     Se   34  --   2.52130706E+02  3.23942451E+01  3.72309995E-02  5.85950909E+00
  60   60   60     Se   34  --   2.23244342E+02  3.24104803E+01  7.39379822E-02  5.96458386E+00
  61    --   --    ??   --  --   2.40428424E+01  1.05240897E+00  3.32343177E-03  1.05325757E+00
  62    --   --    ??   --  --   1.44794925E+00  1.05379743E-03  8.80917722E-03  1.05307620E-03
  63    --   --    ??   --  --   6.25378988E-01  2.62201384E-04 -2.59646700E-02  2.59974171E-04
  64    --   --    ??   --  --   5.45995468E-01  1.48444146E-04  9.90569623E-03  1.52506796E-04
  65    --   --    ??   --  --   9.75854470E-01  2.49323506E-04 -4.35943263E-02  2.54921381E-04
  66    --   --    ??   --  --   4.83691477E-01  1.05126886E-04  7.11641972E-04  1.07473906E-04
------------------------------------------------------------------------------------------------
  Sum                            6.92094214E+03  6.14319824E+02  6.88848934E-13  3.57999999E+02
```

critic2 took 7.4 s, reading the grids included, with 16 threads (AMD EPYC).

Then they were found with those settings in the hybrid HSE06.

```
       N       E                     dE             d eps       ncg     rms          rms(c)
DAV:   1    -0.496149790296E+03   -0.49615E+03   -0.38848E+00  2304   0.200E+01    0.347E+00
DAV:   2    -0.496252143815E+03   -0.10235E+00   -0.86846E-01  2228   0.416E+00    0.200E+00
DAV:   3    -0.496258150766E+03   -0.60070E-02   -0.57259E-02  2412   0.975E-01    0.157E+00
DAV:   4    -0.496256320568E+03    0.18302E-02   -0.41090E-03  1312   0.353E-01    0.121E+00
DAV:   5    -0.496255044224E+03    0.12763E-02   -0.22025E-03  1060   0.212E-01    0.920E-01
DAV:   6    -0.496254413902E+03    0.63032E-03   -0.11128E-03   912   0.184E-01    0.696E-01
DAV:   7    -0.496254103472E+03    0.31043E-03   -0.95172E-04   912   0.169E-01    0.528E-01
DAV:   8    -0.496253968706E+03    0.13477E-03   -0.76331E-04   912   0.148E-01    0.400E-01
DAV:   9    -0.496253909842E+03    0.58864E-04   -0.54675E-04   912   0.132E-01    0.305E-01
DAV:  10    -0.496253886318E+03    0.23524E-04   -0.39914E-04   912   0.106E-01    0.231E-01
DAV:  11    -0.496253874387E+03    0.11931E-04   -0.26004E-04   912   0.930E-02    0.177E-01
DAV:  12    -0.496253866877E+03    0.75104E-05   -0.17814E-04   912   0.718E-02    0.134E-01
DAV:  13    -0.496253860285E+03    0.65910E-05   -0.11470E-04   900   0.620E-02    0.103E-01
DAV:  14    -0.496253853930E+03    0.63554E-05   -0.78175E-05   888   0.488E-02
   1 F= -.49625385E+03 E0= -.49625385E+03  d E =-.324882E-18
```

```
* Integrated atomic properties
# Integrable properties 1 to 4
# Id   cp   ncp   Name  Z   mult     Volume            Pop             Lap          electrons
  1    1    1      C    6   --   6.67323937E+01  6.09392337E+00 -3.24265485E-02  4.12135121E+00
  2    2    2      C    6   --   8.11580345E+01  6.21668766E+00 -2.30651577E-01  4.24324228E+00
  3    3    3      C    6   --   8.34605438E+01  5.67392651E+00 -3.12516553E-01  3.67751573E+00
  4    4    4      C    6   --   5.36690773E+01  5.46405630E+00  3.92350666E-01  3.43422631E+00
  5    5    5      C    6   --   7.04412226E+01  6.17267525E+00  1.11641515E-02  4.19155067E+00
  6    6    6      C    6   --   8.22460608E+01  6.48174688E+00  1.73198061E-02  4.43069314E+00
  7    7    7      C    6   --   7.02554158E+01  6.00083474E+00  5.94017770E-02  4.00909411E+00
  8    8    8      C    6   --   5.92545015E+01  5.71448668E+00 -1.72539913E-02  3.68304292E+00
  9    9    9      C    6   --   8.70515911E+01  5.60744012E+00  8.92071495E-02  3.61163254E+00
  10   10   10     C    6   --   3.99817476E+01  4.04625810E+00 -2.55818297E-01  2.06576866E+00
  11   11   11     N    7   --   1.21665009E+02  6.97655665E+00  2.32331760E-01  5.00565192E+00
  12   12   12     N    7   --   1.46729760E+02  8.73683003E+00  2.30555159E-01  6.71229543E+00
  13   13   13     N    7   --   1.24851011E+02  6.95431549E+00  2.78746985E-02  5.01085810E+00
  14   14   14     N    7   --   1.37286508E+02  6.96920240E+00  1.19080515E-01  5.00313944E+00
  15   15   15     N    7   --   1.24908414E+02  7.12485062E+00  2.16288722E-01  4.97419985E+00
  16   16   16     N    7   --   1.36115364E+02  6.95145969E+00 -9.15931359E-02  4.93105062E+00
  17   17   17     N    7   --   1.23281797E+02  6.96625395E+00  6.66026046E-02  4.99988730E+00
  18   18   18     N    7   --   1.39857128E+02  7.00650325E+00 -3.79508528E-02  5.05859661E+00
  19   19   19     N    7   --   1.22245246E+02  7.04825186E+00  8.46717714E-02  5.00604375E+00
  20   20   20     N    7   --   1.34585316E+02  7.16159223E+00 -8.48931623E-02  5.02999040E+00
  21   21   21     N    7   --   1.44791692E+02  6.98542177E+00  7.50706722E-02  5.03320581E+00
  22   22   22     N    7   --   1.25379727E+02  7.05715605E+00  1.04992167E-01  4.95981422E+00
  23   23   23     N    7   --   1.23120809E+02  7.01160528E+00  1.43690443E-01  4.99589485E+00
  24   24   24     N    7   --   1.24130397E+02  6.94422721E+00 -1.30979716E-01  4.99624263E+00
  25   25   25     N    7   --   1.41017046E+02  7.02096952E+00  6.69190907E-02  5.00514170E+00
  26   26   26     N    7   --   1.34450003E+02  7.01362144E+00  1.62355257E-01  4.98692085E+00
  27   27   27     N    7   --   1.19059083E+02  7.02374238E+00 -5.37773652E-02  4.99165845E+00
  28   28   28     N    7   --   1.17997134E+02  6.99345355E+00 -1.33890922E-02  5.01284735E+00
  29   29   29     N    7   --   1.24315193E+02  6.98106161E+00 -3.08053432E-01  5.00420604E+00
  30   30   30     N    7   --   1.06696779E+02  8.66929695E+00  3.11231955E-01  6.50132351E+00
  31   31   31     F    9   --   1.32724127E+02  9.70993834E+00 -1.11166880E-01  7.82414593E+00
  32   32   32     F    9   --   1.37516690E+02  9.62169849E+00  9.42249798E-02  7.71189555E+00
  33   33   33     F    9   --   1.28653200E+02  9.90417478E+00 -1.15772373E-01  7.82416259E+00
  34   34   34     F    9   --   1.24411425E+02  9.78087444E+00  6.11997912E-01  7.82794720E+00
  35   35   35     F    9   --   1.32447161E+02  9.63577410E+00  1.37705753E-01  7.71657270E+00
  36   36   36     F    9   --   1.25432164E+02  9.87243001E+00  5.60291890E-01  7.82757367E+00
  37   37   37     F    9   --   1.18758951E+02  9.63963269E+00 -3.05386251E-02  7.71722508E+00
  38   38   38     F    9   --   1.19676729E+02  9.94577490E+00 -2.82174528E-01  7.82659043E+00
  39   39   39     F    9   --   1.28394681E+02  9.66115414E+00  2.73580955E-01  7.69560278E+00
  40   40   40     F    9   --   1.21269832E+02  9.88677438E+00 -2.50849049E-01  7.74579106E+00
  41   41   41     F    9   --   1.21608839E+02  9.62478593E+00  1.21829684E-02  7.71538373E+00
  42   42   42     F    9   --   1.26464051E+02  1.01031137E+01  1.14184588E-01  7.83635288E+00
  43   43   43     F    9   --   1.29697052E+02  9.68399047E+00 -5.64681561E-02  7.81829763E+00
  44   44   44     F    9   --   1.21965101E+02  9.65421619E+00 -2.88605553E-01  7.72948893E+00
  45   45   45     F    9   --   1.20204424E+02  9.78017884E+00 -1.43238459E-02  7.83081058E+00
  46   46   46     F    9   --   1.29053337E+02  9.62526448E+00 -1.83002057E-02  7.70769884E+00
  47   47   47     F    9   --   1.17297731E+02  1.03690894E+01 -1.19966512E-01  7.83570838E+00
  48   48   48     F    9   --   1.08190657E+02  9.57382034E+00 -7.83485007E-02  7.65129909E+00
  49   49   49     F    9   --   1.31647198E+02  9.77720271E+00  1.03032268E-01  7.82788509E+00
  50   50   50     F    9   --   1.20311819E+02  9.99690060E+00  3.11266759E-01  7.82748380E+00
  51   51   51     Si   14  --   1.93645541E+01  1.05573471E+01 -8.29623030E-01  7.19785788E-01
  52   52   52     Si   14  --   1.93004792E+01  1.11663730E+01 -1.42527567E+00  7.20114140E-01
  53   53   53     Si   14  --   2.00921175E+01  1.02521378E+01 -1.18608191E-02  7.60267369E-01
  54   54   54     S    16  --   2.06130085E+02  1.56882521E+01  2.09043869E-01  5.74211377E+00
  55   55   55     S    16  --   1.90767800E+02  1.66548083E+01 -7.67117196E-02  5.59634644E+00
  56   56   56     Ge   32  --   5.63848343E+01  3.06664268E+01  4.61735595E-01  1.16402384E+01
  57   57   57     Ge   32  --   5.97358624E+01  2.79883563E+01 -1.58227413E-02  1.15976752E+01
  58   58   58     Ge   32  --   8.27689613E+01  2.85948980E+01 -9.64261225E-02  1.21804085E+01
  59   59   59     Se   34  --   2.53185114E+02  3.24063631E+01  4.93239766E-02  5.87258451E+00
  60   60   60     Se   34  --   2.23423200E+02  3.24152130E+01  6.31994938E-02  5.97017829E+00
  61    --   --    ??   --  --   2.32712614E+01  1.01278801E+00  2.35646095E-02  1.01355671E+00
  62    --   --    ??   --  --   1.43075450E+00  1.00253052E-03  1.09221719E-02  1.00376024E-03
  63    --   --    ??   --  --   6.27637408E-01  2.46922839E-04 -2.59128881E-02  2.48784094E-04
  64    --   --    ??   --  --   5.69857424E-01  1.44656282E-04  1.55042926E-02  1.43635880E-04
  65    --   --    ??   --  --   1.43044429E+00  3.36665363E-04 -4.54195027E-02  3.31071158E-04
------------------------------------------------------------------------------------------------
  Sum                            6.92094214E+03  6.14319891E+02 -1.95721217E-12  3.57999999E+02
```

The error bar is the root of the sum of the squares of the two changes in each element's mean. It covers the settings and the choice between these two functionals, and not the choice of how to divide space.

| Element | First run (e) | Lighter settings (e) | HSE06 (e) | ± |
| --- | --- | --- | --- | --- |
| Si | +3.285 | +3.277 | +3.267 | 0.013 |
| Ge | +2.164 | +2.158 | +2.194 | 0.036 |
| Se | +0.088 | +0.088 | +0.079 | 0.009 |
| C | +0.278 | +0.257 | +0.253 | 0.022 |
| S | +0.318 | +0.326 | +0.331 | 0.009 |
| N | -0.160 | -0.161 | -0.161 | 0.001 |
| F | -0.773 | -0.772 | -0.775 | 0.004 |

Hirshfeld's rule divides space otherwise. It shares the density at each point among the atoms in proportion to their free, neutral densities, and usually gives smaller charges. Here it was applied to the smooth valence density of the first run.

```
* Integrated atomic properties
# Integrable properties 1 to 4
# Id   cp   ncp   Name  Z   mult     Volume            Pop             Lap          electrons
  1    1    1      C    6   --   7.41515905E+01  6.00435538E+00  4.80461166E-02  4.00621711E+00
  2    2    2      C    6   --   7.26490136E+01  6.10338023E+00  8.94983370E-03  4.12581201E+00
  3    3    3      C    6   --   9.53001714E+01  6.02878935E+00  1.34981058E-01  4.03525635E+00
  4    4    4      C    6   --   6.98409623E+01  5.93691602E+00  6.59605934E-01  3.94925009E+00
  5    5    5      C    6   --   7.25315521E+01  6.06768630E+00  1.15185008E-01  4.04827984E+00
  6    6    6      C    6   --   7.49560754E+01  6.09486842E+00  1.47409609E-02  4.09246723E+00
  7    7    7      C    6   --   7.61904077E+01  6.02700147E+00  3.62682773E-02  4.02359246E+00
  8    8    8      C    6   --   7.83519535E+01  5.87374933E+00  1.75653831E+00  3.87704481E+00
  9    9    9      C    6   --   9.57605393E+01  6.07165817E+00  4.27458310E-02  4.05252168E+00
  10   10   10     C    6   --   9.17176762E+01  5.80923225E+00  1.49367791E+00  3.81173813E+00
  11   11   11     N    7   --   1.18506717E+02  6.98573391E+00 -8.00769856E-02  4.98271246E+00
  12   12   12     N    7   --   9.14332301E+01  7.20840238E+00 -1.49571412E+00  5.19187696E+00
  13   13   13     N    7   --   1.21018022E+02  7.04350684E+00 -3.77686075E-02  4.99314859E+00
  14   14   14     N    7   --   1.36974549E+02  6.98880149E+00  3.95341389E-02  4.98674944E+00
  15   15   15     N    7   --   1.23778857E+02  7.08372593E+00 -7.23206168E-02  4.98044159E+00
  16   16   16     N    7   --   1.38940880E+02  6.96536037E+00  5.97640812E-02  4.98602318E+00
  17   17   17     N    7   --   1.21291433E+02  6.98223149E+00 -5.69078320E-02  4.98138230E+00
  18   18   18     N    7   --   1.34869733E+02  6.96305233E+00 -4.12590320E-02  4.99445992E+00
  19   19   19     N    7   --   1.21292259E+02  6.96454888E+00 -8.30466040E-02  4.98462867E+00
  20   20   20     N    7   --   1.29461827E+02  6.98277860E+00 -4.82135542E-02  4.98291382E+00
  21   21   21     N    7   --   1.39235435E+02  6.99119624E+00 -1.78747786E-02  4.99845928E+00
  22   22   22     N    7   --   1.27612543E+02  6.96439189E+00  3.97068881E-02  4.98792112E+00
  23   23   23     N    7   --   1.20743765E+02  6.95973712E+00 -5.14749745E-03  4.98584274E+00
  24   24   24     N    7   --   1.19333282E+02  6.96963688E+00 -6.27671329E-02  4.99815849E+00
  25   25   25     N    7   --   1.34306775E+02  6.97251497E+00 -6.89583939E-02  4.98863652E+00
  26   26   26     N    7   --   1.31506773E+02  6.97030256E+00  2.57593169E-02  4.98950061E+00
  27   27   27     N    7   --   1.17611339E+02  6.97930759E+00 -2.01844938E-02  4.98983570E+00
  28   28   28     N    7   --   1.16311758E+02  7.01036008E+00 -6.24199549E-02  4.99031448E+00
  29   29   29     N    7   --   1.21866868E+02  7.01421630E+00 -3.06248609E-02  4.99594515E+00
  30   30   30     N    7   --   7.36630090E+01  7.10761171E+00 -1.30784625E+00  5.11415133E+00
  31   31   31     F    9   --   8.59601776E+01  9.11882884E+00 -2.22879921E+00  7.13589556E+00
  32   32   32     F    9   --   9.77808853E+01  9.26100912E+00 -1.65385310E+00  7.24003566E+00
  33   33   33     F    9   --   8.74373031E+01  9.15052508E+00 -2.15450458E+00  7.14304149E+00
  34   34   34     F    9   --   8.41861604E+01  9.32997573E+00 -2.20417850E+00  7.14396074E+00
  35   35   35     F    9   --   9.15781660E+01  9.19397519E+00 -1.66702166E+00  7.24168400E+00
  36   36   36     F    9   --   8.53759466E+01  9.12685756E+00 -2.15008573E+00  7.15000026E+00
  37   37   37     F    9   --   7.99911418E+01  9.33504563E+00 -1.87690262E+00  7.20867027E+00
  38   38   38     F    9   --   8.22858523E+01  9.18950662E+00 -2.21176345E+00  7.13564300E+00
  39   39   39     F    9   --   9.09811260E+01  9.38717190E+00 -1.66426313E+00  7.22464654E+00
  40   40   40     F    9   --   8.38140735E+01  9.22761522E+00 -1.82695895E+00  7.25467676E+00
  41   41   41     F    9   --   8.41404555E+01  9.18118745E+00 -1.75590814E+00  7.22243983E+00
  42   42   42     F    9   --   8.36561270E+01  9.15809147E+00 -2.26741831E+00  7.14464187E+00
  43   43   43     F    9   --   8.72808333E+01  9.12484740E+00 -2.13263899E+00  7.13842129E+00
  44   44   44     F    9   --   8.42919175E+01  9.16599350E+00 -1.72358062E+00  7.24793558E+00
  45   45   45     F    9   --   8.26296848E+01  9.18547172E+00 -2.17924133E+00  7.15295162E+00
  46   46   46     F    9   --   9.26743127E+01  9.20181789E+00 -1.71845096E+00  7.22220163E+00
  47   47   47     F    9   --   7.78200139E+01  9.09495689E+00 -2.26756256E+00  7.14235656E+00
  48   48   48     F    9   --   8.60230052E+01  9.04159393E+00 -2.02271919E+00  7.03102666E+00
  49   49   49     F    9   --   8.77779870E+01  9.21222503E+00 -2.17730679E+00  7.14753266E+00
  50   50   50     F    9   --   8.35715246E+01  9.10312514E+00 -2.19806777E+00  7.13784163E+00
  51   51   51     Si   14  --   1.97013631E+02  1.32529078E+01  8.65818786E+00  3.47480450E+00
  52   52   52     Si   14  --   1.78003878E+02  1.31500849E+01  8.61620508E+00  3.48442135E+00
  53   53   53     Si   14  --   1.80406128E+02  1.34762426E+01  7.56942094E+00  3.50251425E+00
  54   54   54     S    16  --   2.02854145E+02  1.56632404E+01  1.10869198E-01  5.96378816E+00
  55   55   55     S    16  --   1.94354437E+02  1.57846805E+01  1.89367244E-01  5.85594490E+00
  56   56   56     Ge   32  --   1.70076409E+02  3.07966710E+01  4.99712913E+00  1.34202887E+01
  57   57   57     Ge   32  --   1.76899054E+02  3.01652380E+01  5.01416615E+00  1.33267362E+01
  58   58   58     Ge   32  --   1.98283184E+02  3.01665900E+01  3.68828378E+00  1.34951978E+01
  59   59   59     Se   34  --   2.44400828E+02  3.39456990E+01  6.14861382E-02  5.91140247E+00
  60   60   60     Se   34  --   2.18184753E+02  3.24675265E+01  1.91737109E-01  5.97402110E+00
------------------------------------------------------------------------------------------------
  Sum                            6.92094214E+03  6.12783757E+02  1.61999136E-10  3.58000005E+02
```

critic2 took 20.4 s, reading the grids included, with 16 threads (Intel(R) Xeon(R) Processor @ 2.80GHz).

| Element | Valence | Mean N | Hirshfeld charge (e) | Bader charge (e) |
| --- | --- | --- | --- | --- |
| Si | 4 | 3.487 | +0.513 | +3.285 |
| Ge | 14 | 13.414 | +0.586 | +2.164 |
| Se | 6 | 5.943 | +0.057 | +0.088 |
| C | 4 | 4.002 | -0.002 | +0.278 |
| S | 6 | 5.910 | +0.090 | +0.318 |
| N | 5 | 5.005 | -0.005 | -0.160 |
| F | 7 | 7.173 | -0.173 | -0.773 |

The nominal charges are oxidation states that were assumed with the composition, and not calculated, so they need not be this structure's. Against them the mean Bader charges are Si +3.29 for +4 (82%), Ge +2.16 for +4 (54%), Se +0.09 for +4 (2%), C +0.28 for +4 (7%), S +0.32 for +4 (8%), N -0.16 for -3 (5%) and F -0.77 for -1 (77%).

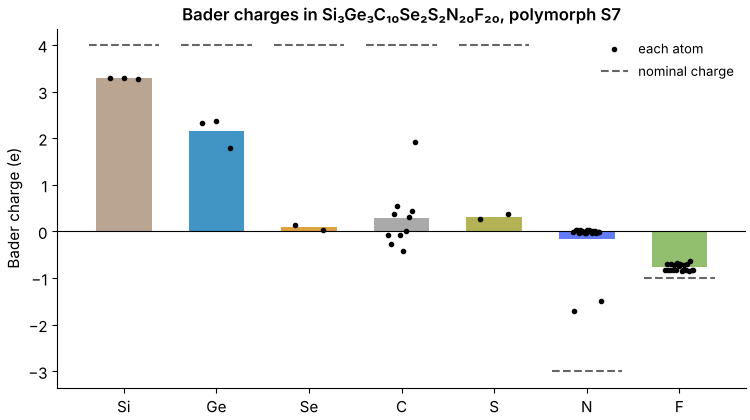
The Bader charge of each atom (dots) and each element's mean (bars), with the assumed nominal charges (dashed).

Neighbours are pairs with no third atom in the sphere that they span, and within 1.2 times either atom's nearest distance, with each distance scaled by the two covalent radii. A contact with under a fifth of the density of the densest one between the same elements is left out, as is one whose line dips twice. Along each pair's straight line the density of all electrons was interpolated, and its least value found. That lies close to the bond critical point of an unbent bond. It is low where closed shells touch, and higher where electrons are shared. Its place divides the distance into two radii.

| Pair | Distance (Å) | In the cell | Least density (e/Å³) | First radius (Å) | Second radius (Å) |
| --- | --- | --- | --- | --- | --- |
| N1–N7 | 1.097 | 1 | 4.816 | 0.55 | 0.55 |
| N6–N8 | 1.097 | 1 | 4.815 | 0.55 | 0.55 |
| N10–N12 | 1.097 | 1 | 4.817 | 0.55 | 0.55 |
| N11–N5 | 1.097 | 1 | 4.814 | 0.55 | 0.55 |
| N13–N19 | 1.097 | 1 | 4.810 | 0.55 | 0.55 |
| N14–N4 | 1.097 | 1 | 4.812 | 0.55 | 0.55 |
| N15–N9 | 1.097 | 1 | 4.807 | 0.55 | 0.55 |
| N16–N18 | 1.097 | 1 | 4.812 | 0.55 | 0.55 |
| N17–N3 | 1.097 | 1 | 4.816 | 0.55 | 0.55 |
| C10–N2 | 1.207 | 1 | 2.937 | 0.41 | 0.80 |
| C10–N20 | 1.215 | 1 | 2.853 | 0.41 | 0.80 |
| C4–N20 | 1.366 | 1 | 2.070 | 0.46 | 0.90 |
| C3–C9 | 1.220 | 1 | 2.777 | 0.77 | 0.45 |
| C5–C6 | 1.360 | 1 | 2.275 | 0.73 | 0.63 |
| C3–C7 | 1.386 | 1 | 2.113 | 0.76 | 0.62 |
| C1–C9 | 1.391 | 1 | 2.107 | 0.63 | 0.77 |
| C1–C2 | 1.393 | 1 | 2.139 | 0.77 | 0.63 |
| C4–C7 | 1.399 | 1 | 2.156 | 0.66 | 0.74 |
| C2–C4 | 1.409 | 1 | 2.100 | 0.65 | 0.76 |
| C5–C8 | 1.441 | 1 | 2.013 | 0.66 | 0.78 |
| C8–F18 | 1.327 | 1 | 1.885 | 0.44 | 0.89 |
| C8–S1 | 1.630 | 1 | 1.657 | 0.95 | 0.68 |
| C1–S2 | 1.729 | 1 | 1.447 | 0.85 | 0.88 |
| C7–S2 | 1.733 | 1 | 1.440 | 0.85 | 0.88 |
| Si1–F13 | 1.556 | 1 | 1.170 | 0.65 | 0.90 |
| Si2–F20 | 1.560 | 1 | 1.154 | 0.66 | 0.90 |
| Si2–F8 | 1.560 | 1 | 1.155 | 0.66 | 0.90 |
| Si2–F4 | 1.562 | 1 | 1.148 | 0.66 | 0.91 |
| Si1–F6 | 1.563 | 1 | 1.144 | 0.66 | 0.91 |
| Si3–F3 | 1.564 | 1 | 1.140 | 0.66 | 0.91 |
| Si1–F1 | 1.566 | 1 | 1.134 | 0.66 | 0.91 |
| Si3–F19 | 1.567 | 1 | 1.131 | 0.66 | 0.91 |
| Si1–F17 | 1.569 | 1 | 1.121 | 0.66 | 0.91 |
| Si2–F12 | 1.571 | 1 | 1.113 | 0.66 | 0.91 |
| Si3–F15 | 1.571 | 1 | 1.115 | 0.66 | 0.91 |
| C6–Se1 | 1.863 | 1 | 1.158 | 0.91 | 0.95 |
| C5–Se2 | 1.913 | 1 | 1.067 | 0.94 | 0.98 |
| Ge2–F16 | 1.715 | 1 | 1.083 | 0.82 | 0.89 |
| Ge1–F9 | 1.718 | 1 | 1.075 | 0.82 | 0.89 |
| Ge2–F7 | 1.718 | 1 | 1.068 | 0.82 | 0.89 |
| Ge2–F11 | 1.719 | 1 | 1.068 | 0.83 | 0.89 |
| Ge3–F5 | 1.731 | 1 | 1.037 | 0.83 | 0.90 |
| Ge3–F2 | 1.732 | 1 | 1.035 | 0.83 | 0.90 |
| Ge1–F14 | 1.738 | 1 | 1.019 | 0.83 | 0.90 |
| Ge1–F10 | 1.767 | 1 | 0.950 | 0.85 | 0.92 |
| Si3–N2 | 1.686 | 1 | 1.015 | 0.69 | 0.99 |
| Ge2–C2 | 1.893 | 1 | 0.989 | 0.93 | 0.97 |
| Ge1–C6 | 1.969 | 1 | 0.868 | 0.95 | 1.02 |
| Ge3–Se2 | 2.315 | 1 | 0.687 | 1.06 | 1.25 |
| Ge3–Se1 | 2.340 | 1 | 0.666 | 1.08 | 1.26 |
| Ge1–S1 | 2.575 | 1 | 0.375 | 1.13 | 1.44 |

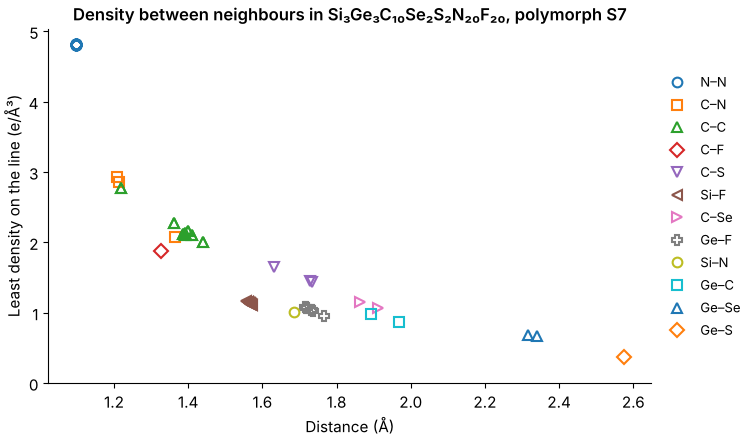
The least electron density on the straight line between each pair of neighbours, against their distance.

This is the density in e/Å³ along the densest contact of each pair of elements, against the share of the way from the first atom to the second.

| Share | N–N, 1.10 Å | C–N, 1.21 Å | C–C, 1.22 Å | C–F, 1.33 Å | C–S, 1.63 Å | Si–F, 1.56 Å | C–Se, 1.86 Å | Ge–F, 1.71 Å | Si–N, 1.69 Å | Ge–C, 1.89 Å | Ge–Se, 2.31 Å | Ge–S, 2.58 Å |
| --- | --- | --- | --- | --- | --- | --- | --- | --- | --- | --- | --- | --- |
| 0.15 | 23.8 | 17.6 | 16.8 | 12.1 | 5.97 | 39 | 3.6 | 65.5 | 32.1 | 54.3 | 31.1 | 21.2 |
| 0.20 | 9.49 | 6.54 | 6.25 | 4.12 | 2.86 | 17 | 2.01 | 32.5 | 12.6 | 23 | 9.77 | 5.86 |
| 0.25 | 6.05 | 3.68 | 3.54 | 2.28 | 2.31 | 6.99 | 1.71 | 13.9 | 4.83 | 8.8 | 3.25 | 1.86 |
| 0.30 | 5.26 | 3.02 | 2.9 | 1.91 | 2.13 | 3.02 | 1.53 | 5.86 | 2.07 | 3.6 | 1.41 | 0.811 |
| 0.35 | 5.04 | 2.94 | 2.79 | 1.9 | 1.99 | 1.6 | 1.38 | 2.7 | 1.21 | 1.8 | 0.883 | 0.499 |
| 0.40 | 4.92 | 3 | 2.79 | 2 | 1.87 | 1.2 | 1.25 | 1.52 | 1.02 | 1.2 | 0.725 | 0.398 |
| 0.45 | 4.84 | 3.09 | 2.8 | 2.19 | 1.76 | 1.21 | 1.18 | 1.13 | 1.06 | 1.01 | 0.689 | 0.376 |
| 0.50 | 4.82 | 3.21 | 2.8 | 2.49 | 1.69 | 1.42 | 1.16 | 1.1 | 1.21 | 0.992 | 0.702 | 0.41 |
| 0.55 | 4.84 | 3.36 | 2.8 | 2.92 | 1.66 | 1.8 | 1.21 | 1.29 | 1.44 | 1.05 | 0.766 | 0.496 |
| 0.60 | 4.92 | 3.52 | 2.78 | 3.56 | 1.66 | 2.38 | 1.36 | 1.69 | 1.75 | 1.17 | 0.879 | 0.641 |
| 0.65 | 5.03 | 3.71 | 2.78 | 4.5 | 1.73 | 3.24 | 1.8 | 2.35 | 2.15 | 1.33 | 1.06 | 0.849 |
| 0.70 | 5.25 | 3.95 | 2.89 | 5.79 | 2.16 | 4.51 | 3.23 | 3.4 | 2.65 | 1.52 | 1.45 | 1.11 |
| 0.75 | 6.04 | 4.47 | 3.53 | 7.45 | 4.17 | 6.31 | 7.95 | 5.03 | 3.22 | 1.73 | 2.75 | 1.38 |
| 0.80 | 9.51 | 6.57 | 6.24 | 9.47 | 11.8 | 8.65 | 22.8 | 7.32 | 3.9 | 2.04 | 8.19 | 1.82 |
| 0.85 | 23.6 | 16.4 | 16.9 | 14 | 36.6 | 11.8 | 61.5 | 10.3 | 5.85 | 3.52 | 30.3 | 5.21 |

The electron localisation function, ELF, is near 1 where electrons pair, 0.5 in a uniform gas, and near 0 between closed shells. It was found from the smooth valence orbitals on a grid of 40×50×120 points, so it is only qualitative near a nucleus, and means nothing inside the cores. These are its values along the same lines.

| Share | N–N | C–N | C–C | C–F | C–S | Si–F | C–Se | Ge–F | Si–N | Ge–C | Ge–Se | Ge–S |
| --- | --- | --- | --- | --- | --- | --- | --- | --- | --- | --- | --- | --- |
| 0.25 | 0.51 | 0.50 | 0.45 | 0.32 | 0.77 | 0.29 | 0.73 | 0.02 | 0.49 | 0.06 | 0.16 | 0.19 |
| 0.30 | 0.65 | 0.66 | 0.61 | 0.53 | 0.87 | 0.47 | 0.84 | 0.07 | 0.70 | 0.17 | 0.29 | 0.24 |
| 0.35 | 0.76 | 0.78 | 0.73 | 0.70 | 0.90 | 0.63 | 0.88 | 0.13 | 0.83 | 0.31 | 0.41 | 0.26 |
| 0.40 | 0.83 | 0.85 | 0.81 | 0.79 | 0.91 | 0.73 | 0.89 | 0.20 | 0.88 | 0.44 | 0.55 | 0.35 |
| 0.45 | 0.86 | 0.87 | 0.85 | 0.83 | 0.90 | 0.78 | 0.88 | 0.28 | 0.90 | 0.59 | 0.71 | 0.53 |
| 0.50 | 0.87 | 0.87 | 0.85 | 0.84 | 0.88 | 0.81 | 0.86 | 0.40 | 0.91 | 0.75 | 0.81 | 0.72 |
| 0.55 | 0.86 | 0.85 | 0.85 | 0.83 | 0.84 | 0.82 | 0.84 | 0.57 | 0.92 | 0.86 | 0.85 | 0.84 |
| 0.60 | 0.82 | 0.81 | 0.82 | 0.80 | 0.79 | 0.83 | 0.80 | 0.71 | 0.91 | 0.91 | 0.85 | 0.90 |
| 0.65 | 0.76 | 0.73 | 0.74 | 0.76 | 0.69 | 0.82 | 0.74 | 0.78 | 0.89 | 0.91 | 0.82 | 0.92 |
| 0.70 | 0.65 | 0.59 | 0.59 | 0.69 | 0.53 | 0.78 | 0.66 | 0.78 | 0.85 | 0.87 | 0.78 | 0.92 |
| 0.75 | 0.51 | 0.43 | 0.41 | 0.61 | 0.34 | 0.72 | 0.56 | 0.73 | 0.77 | 0.77 | 0.71 | 0.89 |

| Pair | Mean ELF where the density is least |
| --- | --- |
| N–N | 0.87 |
| C–N | 0.78 |
| C–C | 0.91 |
| C–F | 0.64 |
| C–S | 0.87 |
| Si–F | 0.75 |
| C–Se | 0.87 |
| Ge–F | 0.34 |
| Si–N | 0.88 |
| Ge–C | 0.70 |
| Ge–Se | 0.74 |
| Ge–S | 0.49 |

Only the outer shell of Si counts in this ELF, which raises it beside that element even where a bond is ionic. A high value there doesn't show covalent bonding.

Its maxima above 0.6 that lie over 0.45 Å from every nucleus mark bonding pairs, lone pairs, or the closed outer shell of an anion or a cation. One this close to a heavy atom can lie inside its core. In a void with almost no density the function is unreliable. This is the highest beside each site.

| Nearest site | ELF | Fractional position | Distance (Å) | Next nearest | Its distance (Å) |
| --- | --- | --- | --- | --- | --- |
| F16 | 1.00 | 0.250 0.560 0.917 | 1.72 | N8 | 2.48 |
| F3 | 0.99 | 0.225 0.320 0.958 | 2.35 | F7 | 2.46 |
| N4 | 0.97 | 0.125 0.820 0.900 | 0.77 | N14 | 1.86 |
| N16 | 0.97 | 0.500 0.120 0.150 | 0.72 | N18 | 1.82 |
| N12 | 0.97 | 0.250 0.100 0.025 | 0.75 | N10 | 1.85 |
| N6 | 0.97 | 0.750 0.800 0.992 | 0.72 | N8 | 1.81 |
| N17 | 0.97 | 0.700 0.940 0.817 | 0.71 | N3 | 1.81 |
| N5 | 0.97 | 0.400 0.320 0.517 | 0.72 | N11 | 1.81 |
| N7 | 0.97 | 0.875 0.760 0.525 | 0.70 | N1 | 1.79 |
| N18 | 0.97 | 0.825 0.360 0.150 | 0.72 | N16 | 1.82 |
| N15 | 0.97 | 0.850 0.900 0.417 | 0.77 | N9 | 1.86 |
| N13 | 0.97 | 0.025 0.600 0.708 | 0.63 | N19 | 1.73 |
| N19 | 0.97 | 0.950 0.880 0.717 | 0.73 | N13 | 1.82 |
| N11 | 0.97 | 0.500 0.060 0.467 | 0.73 | N5 | 1.82 |
| N3 | 0.97 | 0.375 0.880 0.742 | 0.66 | N17 | 1.76 |
| N1 | 0.97 | 0.275 0.820 0.550 | 0.75 | N7 | 1.85 |
| N14 | 0.97 | 0.050 0.080 0.842 | 0.73 | N4 | 1.83 |
| N9 | 0.97 | 0.825 0.180 0.375 | 0.65 | N15 | 1.75 |
| N8 | 0.97 | 0.600 0.620 0.892 | 0.65 | N6 | 1.74 |
| N10 | 0.96 | 0.200 0.820 0.075 | 0.66 | N12 | 1.75 |
| S2 | 0.96 | 0.925 0.040 0.592 | 0.89 | C7 | 2.30 |
| Se2 | 0.95 | 0.325 0.820 0.408 | 0.87 | C5 | 2.34 |
| Se1 | 0.95 | 0.825 0.400 0.275 | 0.92 | C6 | 2.34 |
| S1 | 0.95 | 0.100 0.140 0.217 | 0.82 | C8 | 2.12 |
| C8 | 0.95 | 0.175 0.880 0.292 | 0.70 | C5 | 0.76 |
| C4 | 0.94 | 0.850 0.240 0.700 | 0.66 | C7 | 0.74 |
| C1 | 0.93 | 0.275 0.200 0.658 | 0.67 | C9 | 0.73 |
| C3 | 0.93 | 0.675 0.180 0.658 | 0.67 | C7 | 0.74 |
| C2 | 0.93 | 0.150 0.240 0.700 | 0.66 | C1 | 0.73 |
| C6 | 0.93 | 0.875 0.720 0.258 | 0.71 | Ge1 | 1.26 |
| N2 | 0.91 | 0.775 0.280 0.933 | 0.78 | Si3 | 0.92 |
| N20 | 0.91 | 0.850 0.280 0.758 | 0.68 | C4 | 0.70 |
| F13 | 0.91 | 0.250 0.560 0.975 | 2.06 | F1 | 2.11 |
| C7 | 0.91 | 0.875 0.180 0.642 | 0.83 | S2 | 0.91 |
| F1 | 0.90 | 0.200 0.340 0.992 | 2.27 | F3 | 2.43 |
| C5 | 0.90 | 0.200 0.780 0.333 | 0.74 | Se2 | 1.17 |
| F18 | 0.88 | 0.375 0.120 0.300 | 0.56 | C8 | 1.60 |
| C10 | 0.88 | 0.850 0.340 0.817 | 0.62 | N20 | 0.72 |
| F9 | 0.86 | 0.875 0.820 0.125 | 0.55 | Ge1 | 1.95 |
| F14 | 0.86 | 0.625 0.960 0.233 | 0.54 | Ge1 | 2.02 |
| F11 | 0.86 | 0.600 0.560 0.767 | 0.54 | Ge2 | 2.02 |
| F2 | 0.86 | 0.025 0.500 0.475 | 0.54 | Ge3 | 1.93 |
| F20 | 0.86 | 0.700 0.480 0.617 | 0.54 | Si2 | 1.94 |
| F7 | 0.86 | 0.450 0.360 0.875 | 0.53 | Ge2 | 1.97 |
| F5 | 0.86 | 0.225 0.280 0.383 | 0.53 | Ge3 | 1.97 |
| F15 | 0.86 | 0.475 0.060 0.917 | 0.55 | Si3 | 1.91 |
| F8 | 0.86 | 0.225 0.520 0.592 | 0.55 | Si2 | 1.95 |
| F6 | 0.86 | 0.275 0.320 0.133 | 0.55 | Si1 | 1.95 |
| F12 | 0.86 | 0.550 0.600 0.483 | 0.54 | Si2 | 1.91 |
| F4 | 0.86 | 0.550 0.840 0.625 | 0.54 | Si2 | 1.97 |
| F19 | 0.86 | 0.925 0.200 0.025 | 0.53 | Si3 | 1.86 |
| F17 | 0.86 | 0.200 0.640 0.183 | 0.52 | Si1 | 1.92 |
| F10 | 0.86 | 0.525 0.560 0.183 | 0.53 | Ge1 | 2.07 |

VASP averages an electron's electrostatic energy in the smooth density over a small sphere round each nucleus. Between atoms of one element, a lower energy tends to bind the core electrons more tightly. It isn't a core level, which also feels exchange and correlation, and the true shape of the atom's own shells inside its sphere. So calculated core levels can split by more or less. These are VASP's values in eV, with the atoms in order of atomic number.

```
 average (electrostatic) potential at core
       1-122.5160       2-121.5517       3-121.5254       4-122.6588       5-122.6748
       6-122.5744       7-122.1753       8-124.7158       9-121.4309      10-123.6887
      11-128.5453      12-126.2694      13-127.7399      14-127.6005      15-128.4345
      16-127.3181      17-128.5520      18-127.3312      19-128.6949      20-127.4533
      21-128.4028      22-127.4309      23-127.8661      24-127.6198      25-128.6592
      26-127.7161      27-127.7408      28-127.7468      29-127.8519      30-126.8939
      31-122.9644      32-122.8078      33-122.8496      34-123.6907      35-122.8216
      36-122.9369      37-122.5834      38-123.6819      39-122.0310      40-121.7950
      41-122.5498      42-123.9076      43-122.8272      44-122.2880      45-122.8769
      46-122.3705      47-123.1365      48-124.7223      49-122.8821      50-123.6704
      51 -92.9844      52 -93.7586      53 -92.8371      54-144.5174      55-145.1994
      56 -39.9502      57 -40.1772      58 -40.5205      59 -63.1226      60 -62.8549
```

| Site | Energy at the core (eV) | Below the element's mean (eV) | Madelung potential of the Bader charges (V) | Of the nominal charges (V) |
| --- | --- | --- | --- | --- |
| Si1 | -92.984 | -0.21 | -35.49 | -79.91 |
| Si2 | -93.759 | +0.57 | -28.93 | -8.92 |
| Si3 | -92.837 | -0.36 | -35.73 | -125.57 |
| Ge1 | -39.950 | -0.27 | -22.52 | +17.68 |
| Ge2 | -40.177 | -0.04 | -19.51 | -35.09 |
| Ge3 | -40.520 | +0.30 | -14.28 | +47.30 |
| C1 | -122.516 | -0.04 | +7.90 | +87.00 |
| C2 | -121.552 | -1.00 | +11.45 | +59.08 |
| C3 | -121.525 | -1.03 | +3.86 | +75.56 |
| C4 | -122.659 | +0.11 | -5.43 | +41.00 |
| C5 | -122.675 | +0.12 | +0.26 | +100.47 |
| C6 | -122.574 | +0.02 | +7.12 | +89.93 |
| C7 | -122.175 | -0.38 | +7.05 | +81.05 |
| C8 | -124.716 | +2.16 | -6.56 | +65.63 |
| C9 | -121.431 | -1.12 | +3.46 | +77.96 |
| C10 | -123.689 | +1.14 | -28.79 | -96.21 |
| Se1 | -63.123 | +0.13 | +0.08 | +55.67 |
| Se2 | -62.855 | -0.13 | +1.21 | +61.00 |
| S1 | -144.517 | -0.34 | -2.48 | +22.77 |
| S2 | -145.199 | +0.34 | +1.47 | +62.27 |
| N1 | -128.545 | +0.75 | +2.94 | +30.30 |
| N2 | -126.269 | -1.52 | +27.18 | -19.12 |
| N3 | -127.740 | -0.05 | +0.40 | -35.93 |
| N4 | -127.600 | -0.19 | -3.22 | -97.01 |
| N5 | -128.435 | +0.64 | +2.16 | +44.23 |
| N6 | -127.318 | -0.48 | -5.06 | -100.77 |
| N7 | -128.552 | +0.76 | +2.57 | +30.48 |
| N8 | -127.331 | -0.46 | -3.40 | -95.50 |
| N9 | -128.695 | +0.90 | -0.45 | +47.87 |
| N10 | -127.453 | -0.34 | -3.60 | -72.42 |
| N11 | -128.403 | +0.61 | +0.24 | +38.41 |
| N12 | -127.431 | -0.36 | -4.91 | -84.11 |
| N13 | -127.866 | +0.07 | +0.82 | -11.95 |
| N14 | -127.620 | -0.17 | -0.40 | -76.07 |
| N15 | -128.659 | +0.87 | -0.45 | +49.55 |
| N16 | -127.716 | -0.08 | -4.40 | -24.40 |
| N17 | -127.741 | -0.05 | +0.30 | -52.49 |
| N18 | -127.747 | -0.05 | -3.22 | -20.31 |
| N19 | -127.852 | +0.06 | +1.60 | -16.41 |
| N20 | -126.894 | -0.90 | +23.59 | +62.67 |
| F1 | -122.964 | -0.01 | +11.78 | -49.53 |
| F2 | -122.808 | -0.16 | +10.42 | +65.01 |
| F3 | -122.850 | -0.12 | +11.02 | -64.74 |
| F4 | -123.691 | +0.72 | +18.85 | +41.73 |
| F5 | -122.822 | -0.15 | +8.21 | +72.77 |
| F6 | -122.937 | -0.03 | +11.70 | -16.99 |
| F7 | -122.583 | -0.39 | +11.01 | -31.52 |
| F8 | -123.682 | +0.71 | +18.69 | +56.97 |
| F9 | -122.031 | -0.94 | +6.84 | -5.17 |
| F10 | -121.795 | -1.17 | +8.00 | +46.29 |
| F11 | -122.550 | -0.42 | +12.14 | +7.07 |
| F12 | -123.908 | +0.94 | +17.79 | +59.34 |
| F13 | -122.827 | -0.14 | +11.07 | -42.43 |
| F14 | -122.288 | -0.68 | +7.90 | +60.70 |
| F15 | -122.877 | -0.09 | +12.41 | -78.64 |
| F16 | -122.371 | -0.60 | +10.02 | -37.47 |
| F17 | -123.136 | +0.17 | +13.07 | +25.23 |
| F18 | -124.722 | +1.75 | +2.72 | +89.21 |
| F19 | -122.882 | -0.09 | +11.35 | -65.38 |
| F20 | -123.670 | +0.70 | +18.48 | +53.92 |

The Madelung potentials are Ewald sums over point charges at the other nuclei. A higher one binds electrons more tightly, but it leaves out the atom's own charge and the shapes of its neighbours, so it need not follow small shifts. Their energy, E = ½ Σ qV, is -6.55 eV per atom with the Bader charges and 28.48 with the nominal ones.

Maxima of the density away from the nuclei hold 0.021 electrons per atom, which are counted for no atom.

## Local structure and the atoms' vibrations of polymorph S7

The phonons here are calculated in the learned interatomic potential that was used for the structure search.

Total scattering and X-ray absorption fine structure see distances between atoms, blurred by vibration. Neighbours tend to move together, so the blur is less than their separate motions would give. For two atoms joined by the unit vector d, the mean square relative displacement is σ² = d·U₁·d + d·U₂·d − 2⟨(d·u₁)(d·u₂)⟩, where U is an atom's own mean square displacement and the last term is summed over all the phonons with their phases.

### Polymorph S7

The phonons are the learned potential's, from a supercell of 2520 atoms and a mesh of 10×8×4 wave vectors. Distances are those of its static structure, with no thermal expansion.

#### Near contacts

Each row is a set of contacts that symmetry makes equal, in the first shell of its two elements. Two elements are listed if their shortest distance is within 1.25 times the larger of their nearest-neighbour distances. A shell ends at the widest gap in their distances that begins within 1.35 times the shortest. σ² is in Å². The last column is the share of the two atoms' separate motion at 300 K that their moving together removes.

| Pair | Length (Å) | In the primitive cell | σ² at 20 K | σ² at 100 K | σ² at 200 K | σ² at 300 K | σ² at 450 K | σ² at 600 K | Correlation |
| --- | --- | --- | --- | --- | --- | --- | --- | --- | --- |
| C–C | 1.218 | 1 | 0.0013 | 0.0013 | 0.0013 | 0.0013 | 0.0013 | 0.0014 | 92% |
| C–C | 1.357 | 1 | 0.0019 | 0.0019 | 0.0019 | 0.0019 | 0.0020 | 0.0020 | 99% |
| C–C | 1.386 | 1 | 0.0020 | 0.0020 | 0.0020 | 0.0020 | 0.0021 | 0.0022 | 98% |
| C–C | 1.386 | 1 | 0.0020 | 0.0020 | 0.0020 | 0.0020 | 0.0021 | 0.0022 | 97% |
| C–C | 1.407 | 1 | 0.0019 | 0.0019 | 0.0020 | 0.0020 | 0.0021 | 0.0023 | 89% |
| C–C | 1.411 | 1 | 0.0019 | 0.0019 | 0.0020 | 0.0020 | 0.0021 | 0.0023 | 90% |
| C–C | 1.416 | 1 | 0.0021 | 0.0021 | 0.0021 | 0.0022 | 0.0023 | 0.0024 | 91% |
| C–C | 1.460 | 1 | 0.0023 | 0.0023 | 0.0024 | 0.0024 | 0.0026 | 0.0028 | 98% |
| C–N | 1.208 | 1 | 0.0013 | 0.0013 | 0.0013 | 0.0014 | 0.0014 | 0.0014 | 99% |
| C–N | 1.217 | 1 | 0.0014 | 0.0014 | 0.0014 | 0.0014 | 0.0015 | 0.0015 | 99% |
| C–N | 1.379 | 1 | 0.0020 | 0.0020 | 0.0020 | 0.0020 | 0.0022 | 0.0023 | 97% |
| C–F | 1.321 | 1 | 0.0019 | 0.0019 | 0.0020 | 0.0020 | 0.0021 | 0.0023 | 99% |
| C–S | 1.619 | 1 | 0.0017 | 0.0017 | 0.0018 | 0.0018 | 0.0020 | 0.0022 | 99% |
| C–S | 1.725 | 1 | 0.0021 | 0.0022 | 0.0022 | 0.0023 | 0.0026 | 0.0030 | 95% |
| C–S | 1.728 | 1 | 0.0021 | 0.0021 | 0.0022 | 0.0023 | 0.0026 | 0.0029 | 96% |
| Ge–C | 1.892 | 1 | 0.0019 | 0.0019 | 0.0021 | 0.0023 | 0.0027 | 0.0032 | 97% |
| Ge–C | 1.948 | 1 | 0.0022 | 0.0022 | 0.0024 | 0.0027 | 0.0033 | 0.0040 | 98% |
| C–Se | 1.883 | 1 | 0.0021 | 0.0021 | 0.0023 | 0.0025 | 0.0030 | 0.0036 | 98% |
| C–Se | 1.910 | 1 | 0.0021 | 0.0021 | 0.0023 | 0.0025 | 0.0030 | 0.0036 | 98% |
| N–N | 1.097 | 1 | 0.0010 | 0.0010 | 0.0010 | 0.0010 | 0.0010 | 0.0010 | 100% |
| N–N | 1.098 | 1 | 0.0010 | 0.0010 | 0.0010 | 0.0010 | 0.0010 | 0.0010 | 100% |
| N–N | 1.098 | 1 | 0.0010 | 0.0010 | 0.0010 | 0.0010 | 0.0010 | 0.0010 | 100% |
| N–N | 1.098 | 1 | 0.0010 | 0.0010 | 0.0010 | 0.0010 | 0.0010 | 0.0010 | 100% |
| N–N | 1.098 | 1 | 0.0010 | 0.0010 | 0.0010 | 0.0010 | 0.0010 | 0.0010 | 100% |
| N–N | 1.098 | 1 | 0.0010 | 0.0010 | 0.0010 | 0.0010 | 0.0010 | 0.0010 | 100% |
| N–N | 1.098 | 1 | 0.0010 | 0.0010 | 0.0010 | 0.0010 | 0.0010 | 0.0010 | 100% |
| N–N | 1.098 | 1 | 0.0010 | 0.0010 | 0.0010 | 0.0010 | 0.0010 | 0.0010 | 100% |
| N–N | 1.098 | 1 | 0.0010 | 0.0010 | 0.0010 | 0.0010 | 0.0010 | 0.0010 | 100% |
| Si–N | 1.682 | 1 | 0.0019 | 0.0019 | 0.0019 | 0.0020 | 0.0022 | 0.0026 | 99% |
| Si–F | 1.548 | 1 | 0.0015 | 0.0015 | 0.0015 | 0.0015 | 0.0016 | 0.0018 | 99% |
| Si–F | 1.551 | 1 | 0.0015 | 0.0015 | 0.0015 | 0.0015 | 0.0017 | 0.0018 | 99% |
| Si–F | 1.551 | 1 | 0.0015 | 0.0015 | 0.0015 | 0.0015 | 0.0017 | 0.0018 | 99% |
| Si–F | 1.553 | 1 | 0.0015 | 0.0015 | 0.0015 | 0.0016 | 0.0017 | 0.0019 | 99% |
| Si–F | 1.553 | 1 | 0.0015 | 0.0015 | 0.0015 | 0.0016 | 0.0017 | 0.0019 | 99% |
| Si–F | 1.555 | 1 | 0.0015 | 0.0015 | 0.0015 | 0.0016 | 0.0017 | 0.0019 | 99% |
| Si–F | 1.555 | 1 | 0.0015 | 0.0015 | 0.0015 | 0.0016 | 0.0017 | 0.0019 | 99% |
| Si–F | 1.558 | 1 | 0.0015 | 0.0015 | 0.0015 | 0.0016 | 0.0017 | 0.0019 | 99% |
| Si–F | 1.559 | 1 | 0.0015 | 0.0015 | 0.0015 | 0.0016 | 0.0017 | 0.0019 | 99% |
| Si–F | 1.560 | 1 | 0.0015 | 0.0015 | 0.0016 | 0.0016 | 0.0017 | 0.0019 | 99% |
| Si–F | 1.561 | 1 | 0.0016 | 0.0016 | 0.0016 | 0.0016 | 0.0017 | 0.0020 | 99% |
| Ge–F | 1.695 | 1 | 0.0015 | 0.0015 | 0.0015 | 0.0016 | 0.0018 | 0.0021 | 99% |
| Ge–F | 1.697 | 1 | 0.0015 | 0.0015 | 0.0015 | 0.0016 | 0.0019 | 0.0022 | 99% |
| Ge–F | 1.699 | 1 | 0.0015 | 0.0015 | 0.0015 | 0.0016 | 0.0018 | 0.0022 | 99% |
| Ge–F | 1.699 | 1 | 0.0015 | 0.0015 | 0.0015 | 0.0016 | 0.0019 | 0.0022 | 99% |
| Ge–F | 1.713 | 1 | 0.0016 | 0.0016 | 0.0016 | 0.0017 | 0.0019 | 0.0023 | 99% |
| Ge–F | 1.713 | 1 | 0.0016 | 0.0016 | 0.0016 | 0.0017 | 0.0020 | 0.0023 | 99% |
| Ge–F | 1.715 | 1 | 0.0016 | 0.0016 | 0.0016 | 0.0017 | 0.0020 | 0.0023 | 99% |
| Ge–F | 1.739 | 1 | 0.0017 | 0.0017 | 0.0018 | 0.0019 | 0.0023 | 0.0027 | 99% |
| Ge–Se | 2.299 | 1 | 0.0014 | 0.0014 | 0.0017 | 0.0022 | 0.0031 | 0.0039 | 98% |
| Ge–Se | 2.311 | 1 | 0.0014 | 0.0015 | 0.0018 | 0.0023 | 0.0032 | 0.0041 | 99% |

Where a shell is narrow, a measurement sees its thermal σ² and the static variance of its lengths added together. By kind, and split at any gap of over 0.2 Å, these are:

| Pair | Contacts in the primitive cell | Mean length (Å) | Static variance (Å²) | Thermal σ² at 20 K (Å²) | At 300 K | Range of lengths (Å) | Range of σ² at 300 K |
| --- | --- | --- | --- | --- | --- | --- | --- |
| C–C | 8 | 1.380 | 0.0045 | 0.0019 | 0.0020 | 1.218 to 1.460 | 0.0013 to 0.0024 |
| C–N | 3 | 1.268 | 0.0062 | 0.0016 | 0.0016 | 1.208 to 1.379 | 0.0014 to 0.0020 |
| C–F | 1 | 1.321 | 0.0000 | 0.0019 | 0.0020 | 1.321 to 1.321 | 0.0020 to 0.0020 |
| C–S | 3 | 1.691 | 0.0026 | 0.0020 | 0.0021 | 1.619 to 1.728 | 0.0018 to 0.0023 |
| Ge–C | 2 | 1.920 | 0.0008 | 0.0020 | 0.0025 | 1.892 to 1.948 | 0.0023 to 0.0027 |
| C–Se | 2 | 1.897 | 0.0002 | 0.0021 | 0.0025 | 1.883 to 1.910 | 0.0025 to 0.0025 |
| N–N | 9 | 1.098 | 0.0000 | 0.0010 | 0.0010 | 1.097 to 1.098 | 0.0010 to 0.0010 |
| Si–N | 1 | 1.682 | 0.0000 | 0.0019 | 0.0020 | 1.682 to 1.682 | 0.0020 to 0.0020 |
| Si–F | 11 | 1.555 | 0.0000 | 0.0015 | 0.0016 | 1.548 to 1.561 | 0.0015 to 0.0016 |
| Ge–F | 8 | 1.709 | 0.0002 | 0.0016 | 0.0017 | 1.695 to 1.739 | 0.0016 to 0.0019 |
| Ge–Se | 2 | 2.305 | 0.0000 | 0.0014 | 0.0023 | 2.299 to 2.311 | 0.0022 to 0.0023 |

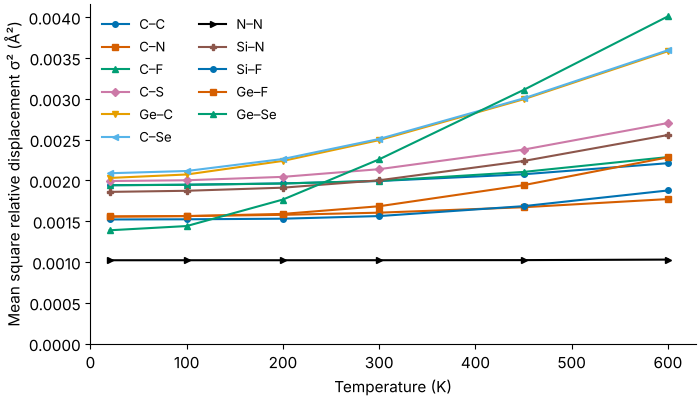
The mean σ² of each kind of near contact in S7. A stiff bond has a small value that rises slowly.

#### Pair distribution

Every pair within 13.5 Å adds a Gaussian of variance σ² at its distance. With ρᵢⱼ(r) the pairs of two elements per Å and per atom, each counted from both of its atoms, ρ the atoms per Å³ and w an element's weight, G(r) = Σ wᵢ·wⱼ·ρᵢⱼ(r)/(⟨w⟩²·r) − 4πr·ρ. Here ρ = 1/17.955. For X-rays w is taken as the atomic number, and for neutrons it is the natural element's scattering length in pymatgen's table. At 300 K, in 1/Å²:

| r (Å) | X-rays | neutrons |
| --- | --- | --- |
| 1.20 | −0.51 | 0.15 |
| 1.30 | −0.69 | −0.43 |
| 1.40 | −0.45 | 0.40 |
| 1.50 | 0.17 | −0.36 |
| 1.60 | 0.69 | −0.36 |
| 1.70 | 3.17 | 0.43 |
| 1.80 | −0.58 | −0.93 |
| 1.90 | −0.35 | −0.71 |
| 2.00 | −1.12 | −1.15 |
| 2.10 | −1.39 | −1.32 |
| 2.20 | −1.19 | −1.28 |
| 2.30 | 1.16 | −0.70 |
| 2.40 | −0.65 | −0.34 |
| 2.50 | −0.15 | 0.07 |
| 2.60 | 0.06 | 0.12 |
| 2.70 | −0.30 | −0.15 |
| 2.80 | 0.02 | 0.05 |
| 2.90 | 0.39 | 0.45 |
| 3.00 | 0.11 | 0.44 |
| 3.10 | 0.18 | 0.42 |
| 3.20 | 0.48 | 0.47 |
| 3.30 | 0.29 | 0.50 |
| 3.40 | 0.13 | 0.49 |
| 3.50 | −0.05 | 0.47 |
| 3.60 | 0.25 | 0.45 |
| 3.70 | −0.10 | 0.29 |
| 3.80 | −0.40 | 0.13 |
| 3.90 | −0.28 | 0.20 |
| 4.00 | −0.30 | 0.11 |
| 4.10 | −0.25 | 0.04 |
| 4.20 | −0.11 | 0.02 |
| 4.30 | 0.15 | 0.04 |
| 4.40 | 0.60 | 0.06 |
| 4.50 | 0.21 | −0.04 |
| 4.60 | −0.03 | −0.08 |
| 4.70 | 0.26 | 0.01 |
| 4.80 | 0.32 | 0.05 |
| 4.90 | 0.35 | 0.04 |
| 5.00 | 0.13 | 0.00 |
| 5.10 | −0.13 | 0.02 |
| 5.20 | −0.09 | 0.03 |
| 5.30 | −0.02 | 0.07 |
| 5.40 | 0.01 | 0.07 |
| 5.50 | 0.03 | 0.09 |
| 5.60 | 0.12 | 0.12 |
| 5.70 | 0.24 | 0.14 |
| 5.80 | 0.19 | 0.12 |
| 5.90 | 0.08 | 0.13 |
| 6.00 | 0.08 | 0.15 |
| 6.10 | 0.09 | 0.14 |
| 6.20 | 0.11 | 0.12 |
| 6.30 | 0.16 | 0.14 |
| 6.40 | 0.21 | 0.20 |
| 6.50 | 0.19 | 0.22 |
| 6.60 | 0.07 | 0.09 |
| 6.70 | −0.03 | 0.02 |
| 6.80 | −0.11 | −0.03 |
| 6.90 | −0.19 | −0.08 |
| 7.00 | −0.25 | −0.10 |
| 7.10 | −0.30 | −0.09 |
| 7.20 | −0.34 | −0.10 |
| 7.30 | −0.35 | −0.12 |
| 7.40 | −0.33 | −0.11 |
| 7.50 | −0.28 | −0.10 |
| 7.60 | −0.23 | −0.09 |
| 7.70 | −0.19 | −0.06 |
| 7.80 | −0.12 | −0.02 |
| 7.90 | −0.07 | 0.02 |
| 8.00 | −0.03 | 0.02 |

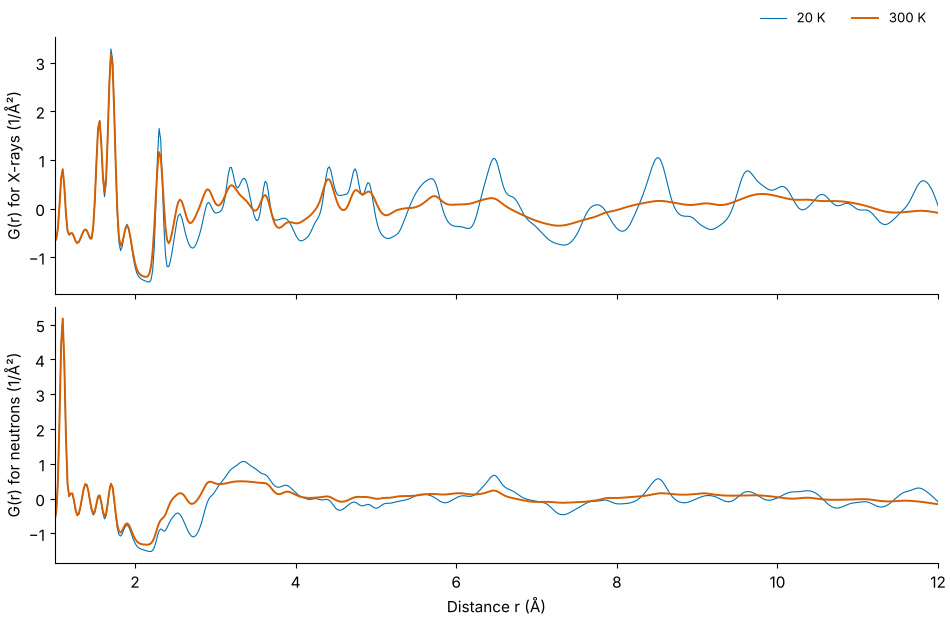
The reduced pair distribution function of S7 at 20 and 300 K, weighted for X-rays and for neutrons. The peaks' widths come from harmonic vibration alone, with no instrument's blur.

#### Kinetic energies and isotopes

An atom's kinetic energy K is half of its share of every mode's energy, and its mean force constant is its mass times its mean square angular frequency. K exceeds the classical 3kT/2 by an amount that, when hot, goes as the force constant over the mass, so among one element's sites the stiffest draws the heavy isotopes most. Modes too soft to count elsewhere are given their classical energy here. For a nominal isotope one unit heavier than the element's mean mass m, whether or not it has one, ln β = (K/kT − 3/2)/(m + 1), to first order in the mass. For the first site below at 300 K that is (84.615/25.852 − 1.5)/(12.01 + 1) = 136.27×10⁻³. Between two phases at equilibrium the difference of their 1000 ln β is the vibrational part of the fractionation, per thousand. In the heaviest elements the nucleus's size matters more.

| Element | Atoms | Nearest neighbour (Å) | K at 20 K (meV) | K at 300 K | K at 600 K | Force constant (N/m) | 1000 ln β at 300 K | At 600 K |
| --- | --- | --- | --- | --- | --- | --- | --- | --- |
| C | 1 | 1.386 | 77.276 | 84.615 | 106.878 | 637 | 136.27 | 43.59 |
| C | 1 | 1.386 | 78.392 | 85.684 | 107.608 | 652 | 139.45 | 44.67 |
| C | 1 | 1.218 | 70.451 | 81.628 | 107.962 | 755 | 127.39 | 45.20 |
| C | 1 | 1.379 | 84.596 | 91.188 | 111.793 | 755 | 155.82 | 50.89 |
| C | 1 | 1.357 | 74.838 | 82.352 | 105.286 | 601 | 129.55 | 41.22 |
| C | 1 | 1.357 | 69.981 | 77.659 | 101.807 | 519 | 115.59 | 36.05 |
| C | 1 | 1.386 | 77.769 | 85.323 | 107.425 | 650 | 138.38 | 44.40 |
| C | 1 | 1.321 | 78.939 | 85.791 | 107.338 | 638 | 139.77 | 44.27 |
| C | 1 | 1.218 | 70.019 | 81.428 | 107.852 | 753 | 126.80 | 45.04 |
| C | 1 | 1.208 | 82.513 | 91.904 | 116.031 | 980 | 157.95 | 57.19 |
| N | 1 | 1.097 | 43.419 | 69.503 | 101.820 | 776 | 79.20 | 31.27 |
| N | 1 | 1.208 | 61.094 | 74.727 | 101.893 | 664 | 92.66 | 31.36 |
| N | 1 | 1.098 | 41.626 | 69.115 | 101.541 | 766 | 78.20 | 30.91 |
| N | 1 | 1.098 | 41.822 | 69.104 | 101.523 | 766 | 78.17 | 30.89 |
| N | 1 | 1.098 | 42.026 | 69.239 | 101.634 | 770 | 78.52 | 31.03 |
| N | 1 | 1.098 | 40.951 | 69.018 | 101.485 | 765 | 77.95 | 30.84 |
| N | 1 | 1.097 | 43.535 | 69.517 | 101.823 | 776 | 79.23 | 31.27 |
| N | 1 | 1.098 | 41.188 | 69.063 | 101.516 | 766 | 78.06 | 30.88 |
| N | 1 | 1.098 | 42.776 | 69.322 | 101.675 | 770 | 78.73 | 31.08 |
| N | 1 | 1.098 | 43.098 | 69.458 | 101.780 | 774 | 79.08 | 31.22 |
| N | 1 | 1.098 | 41.479 | 69.112 | 101.553 | 767 | 78.19 | 30.93 |
| N | 1 | 1.098 | 42.447 | 69.271 | 101.658 | 771 | 78.60 | 31.06 |
| N | 1 | 1.098 | 42.667 | 69.297 | 101.640 | 769 | 78.66 | 31.04 |
| N | 1 | 1.098 | 42.223 | 69.202 | 101.582 | 767 | 78.42 | 30.96 |
| N | 1 | 1.098 | 41.423 | 69.064 | 101.515 | 766 | 78.06 | 30.88 |
| N | 1 | 1.098 | 41.858 | 69.132 | 101.543 | 766 | 78.24 | 30.91 |
| N | 1 | 1.098 | 41.891 | 69.137 | 101.550 | 767 | 78.25 | 30.92 |
| N | 1 | 1.098 | 42.666 | 69.264 | 101.618 | 768 | 78.58 | 31.01 |
| N | 1 | 1.098 | 42.081 | 69.160 | 101.557 | 767 | 78.31 | 30.93 |
| N | 1 | 1.217 | 63.697 | 76.351 | 102.960 | 689 | 96.85 | 32.74 |
| F | 1 | 1.555 | 31.635 | 52.231 | 85.405 | 253 | 26.02 | 7.59 |
| F | 1 | 1.715 | 27.944 | 48.778 | 83.101 | 174 | 19.34 | 5.36 |
| F | 1 | 1.555 | 31.617 | 52.067 | 85.310 | 250 | 25.70 | 7.50 |
| F | 1 | 1.553 | 31.678 | 52.281 | 85.442 | 255 | 26.12 | 7.63 |
| F | 1 | 1.713 | 27.710 | 48.783 | 83.111 | 174 | 19.35 | 5.37 |
| F | 1 | 1.553 | 31.378 | 52.257 | 85.434 | 254 | 26.07 | 7.62 |
| F | 1 | 1.699 | 29.902 | 49.791 | 83.697 | 193 | 21.30 | 5.94 |
| F | 1 | 1.551 | 31.965 | 52.395 | 85.519 | 257 | 26.34 | 7.70 |
| F | 1 | 1.697 | 29.642 | 49.821 | 83.721 | 194 | 21.36 | 5.96 |
| F | 1 | 1.739 | 29.191 | 48.808 | 83.035 | 171 | 19.40 | 5.30 |
| F | 1 | 1.699 | 29.391 | 49.615 | 83.601 | 190 | 20.96 | 5.85 |
| F | 1 | 1.560 | 31.758 | 51.989 | 85.219 | 246 | 25.55 | 7.41 |
| F | 1 | 1.548 | 31.944 | 52.548 | 85.637 | 262 | 26.63 | 7.81 |
| F | 1 | 1.713 | 28.977 | 49.241 | 83.350 | 182 | 20.24 | 5.60 |
| F | 1 | 1.561 | 31.198 | 51.855 | 85.156 | 245 | 25.29 | 7.35 |
| F | 1 | 1.695 | 29.902 | 49.985 | 83.823 | 197 | 21.68 | 6.06 |
| F | 1 | 1.559 | 31.644 | 52.036 | 85.257 | 248 | 25.64 | 7.45 |
| F | 1 | 1.321 | 34.162 | 52.919 | 85.895 | 272 | 27.35 | 8.06 |
| F | 1 | 1.558 | 31.717 | 52.074 | 85.299 | 250 | 25.72 | 7.49 |
| F | 1 | 1.551 | 32.052 | 52.429 | 85.540 | 258 | 26.40 | 7.72 |
| Si | 1 | 1.548 | 57.544 | 70.547 | 96.878 | 940 | 42.25 | 12.85 |
| Si | 1 | 1.551 | 57.382 | 70.412 | 96.786 | 935 | 42.07 | 12.79 |
| Si | 1 | 1.555 | 55.590 | 68.351 | 95.327 | 859 | 39.33 | 11.82 |
| S | 1 | 1.619 | 24.647 | 47.375 | 82.480 | 267 | 10.06 | 2.88 |
| S | 1 | 1.725 | 30.872 | 49.835 | 83.696 | 326 | 12.94 | 3.59 |
| Ge | 1 | 1.697 | 25.246 | 47.520 | 82.396 | 581 | 4.59 | 1.27 |
| Ge | 1 | 1.695 | 26.666 | 48.513 | 82.993 | 655 | 5.11 | 1.43 |
| Ge | 1 | 1.713 | 23.912 | 46.241 | 81.612 | 483 | 3.92 | 1.07 |
| Se | 1 | 1.883 | 15.205 | 41.887 | 79.184 | 208 | 1.50 | 0.39 |
| Se | 1 | 1.910 | 15.431 | 41.935 | 79.204 | 210 | 1.53 | 0.40 |

### Limits

As a test, six supercells were drawn from the harmonic phonons' own distribution of displacements, with zero-point motion. This is the rms force that the harmonic constants miss in them, as a share of the whole, at the first of 100, 300 and 600 K where it passes 40%. The test's supercell is smaller than the phonons', and has harmonic constants of its own. A large share need not shift an element's mean frequency much.

| T (K) | All atoms of S7 | C | N | F | Si | S | Ge | Se |
| --- | --- | --- | --- | --- | --- | --- | --- | --- |
| 100 | 95% | 22% | 100% | 38% | 24% | 25% | 26% | 20% |

The motion is harmonic, so the peaks are symmetric. These values have no error bar of their own. For these phonons DFT's structure of S7 was relaxed afresh in the learned potential, which changed it by 5.0% in volume and up to 0.89 Å in an atom's place. The phonons are those of the result, which can differ from the search's structure too. With the force constants interpolated between the supercell's own wave vectors, S7 has imaginary modes down to 0.41i THz, which are left out of any sum that meets them. At q = (1/2, 1/2, 1/2) in the conventional cell's reciprocal axes, interpolation gives 0.41i THz, and a supercell that holds that wave vector gives 0.39i THz. So the structure may distort when cold, and values that hang on the lowest modes are unsure. In S7 95% of the rms force at 100 K isn't harmonic, so its values at that temperature and above are rough. No separate long-range electric term is added to the phonons, so the splitting of longitudinal from transverse optical modes is missing at Γ and rough near it.

Relaxed in the learned potential, S7 has the same structure as S4, with no atom over 0.01 Å from its counterpart. So these values are that one structure's, and can't tell those polymorphs apart.

